# Simulated properties of Rb3Cu2SeBr3, polymorph S3

The nominal charges in Rb3Cu2SeBr3 are Rb +1, Cu +1, Se -2 and Br -1. A structure search gave the polymorphs and their orderings their names. “The learned potential” is the interatomic potential of that search. Our DFT code, like VASP, is a plane-wave DFT code. These logs supplement a report on the compound, whose other calculations supply the inputs that aren't derived here.

S3, an ordered state, as relaxed in r²SCAN+rVV10 with no U, in fractional coordinates:
P1; a 4.830, b 6.824, c 36.005, α 94.3, β 93.8, γ 90.0
Rb 0.024 0.221 0.531
Rb 0.880 0.115 0.261
Rb 0.605 0.799 0.733
Rb 0.953 0.169 0.396
Rb 0.800 0.061 0.126
Rb 0.315 0.540 0.057
Rb 0.550 0.747 0.598
Rb 0.422 0.642 0.328
Rb 0.099 0.274 0.667
Rb 0.487 0.695 0.463
Rb 0.188 0.320 0.802
Rb 0.361 0.588 0.192
Cu 0.044 0.875 0.867
Cu 0.600 0.986 0.965
Cu 0.500 0.618 0.944
Cu 0.106 0.983 0.992
Cu 0.564 0.872 0.894
Cu 0.489 0.241 0.915
Cu 0.987 0.111 0.926
Cu 0.988 0.746 0.933
Se 0.748 0.148 0.866
Se 0.309 0.268 0.972
Se 0.267 0.591 0.887
Se 0.811 0.710 0.993
Br 0.341 0.088 0.193
Br 0.417 0.142 0.328
Br 0.128 0.821 0.798
Br 0.078 0.773 0.666
Br 0.489 0.195 0.464
Br 0.257 0.038 0.060
Br 0.891 0.615 0.260
Br 0.955 0.668 0.395
Br 0.642 0.300 0.735
Br 0.561 0.248 0.599
Br 0.019 0.721 0.531
Br 0.836 0.561 0.124
Rb has 6 or 7 Se/Br at 3.32–3.67 Å; Cu has 2 or 3 Se/Br at 2.28–2.53 Å.
By those neighbours, the Rb polyhedra share corners and edges with one another and form sheets; the Cu polyhedra share corners with one another and form chains. All the bonds between cations and anions together form a three-dimensional network.

A calculation below may use another cell or other axes, or relax the structure again.

## Charges and bonding of Rb3Cu2SeBr3 in polymorph S3

It is one ordered structure, in space group P1.

Bader's analysis divides space at the surfaces across which the electron density has no gradient, so that each nucleus has a basin. The basins were found in the density of all electrons, rebuilt from the projector-augmented waves, with the weights of Yu and Trinkle in critic2. The smooth valence density was then added up in them, since a grid can't resolve the cusps at the nuclei.

The cell has 36 atoms, and these vectors in Å, which fix the axes x, y and z and all fractional coordinates: a₁ = (4.8299, 0.0000, 0.0005); a₂ = (0.0005, 6.8238, 0.0068); a₃ = (2.4120, 2.6654, 35.8251). The density is that of r²SCAN+rVV10 in VASP at 600 eV, on a 4×3×1 mesh of k-points, and is tabulated on a grid of 72×100×540 points.

```
       N       E                     dE             d eps       ncg     rms          rms(c)
DAV:   1    -0.536578214492E+03   -0.53658E+03   -0.68015E-05  3120   0.216E-02    0.233E-01
DAV:   2    -0.536578213032E+03    0.14606E-05   -0.36205E-06  1912   0.259E-02    0.223E-01
DAV:   3    -0.536578216855E+03   -0.38238E-05   -0.21999E-05  2440   0.946E-02    0.238E-02
DAV:   4    -0.536578207529E+03    0.93265E-05   -0.92470E-06  2088   0.791E-02    0.141E-02
DAV:   5    -0.536578207248E+03    0.28124E-06   -0.57564E-06  1752   0.135E-02
   1 F= -.53657821E+03 E0= -.53657821E+03  d E =-.328277E-21
```

This is critic2's table, with the atoms in order of atomic number. Volumes are in bohr³, each of 0.14818 Å³. The last column has the valence electrons in each basin, and the columns cp, ncp and mult, which label the sites, aren't used. Nor are Pop and Lap, the sums of the whole density and its Laplacian, which the cusps spoil.

```
* Integrated atomic properties
# Integrable properties 1 to 4
# Id   cp   ncp   Name  Z   mult     Volume            Pop             Lap          electrons
  1    1    1      Cu   29  --   9.90046137E+01  2.76178453E+01  3.85892918E-01  1.06412103E+01
  2    2    2      Cu   29  --   9.66645363E+01  2.79072668E+01 -1.31574353E-01  1.07442392E+01
  3    3    3      Cu   29  --   9.54294173E+01  3.00879048E+01  9.15495971E-02  1.07207112E+01
  4    4    4      Cu   29  --   9.94500710E+01  2.74766221E+01  2.02495036E-01  1.06419841E+01
  5    5    5      Cu   29  --   9.69291413E+01  2.76871993E+01  1.32579922E-01  1.07447275E+01
  6    6    6      Cu   29  --   9.49419766E+01  2.92840643E+01 -8.50978738E-02  1.07137531E+01
  7    7    7      Cu   29  --   9.26463768E+01  2.84036233E+01  6.63331365E-02  1.07517429E+01
  8    8    8      Cu   29  --   9.19689697E+01  2.77155417E+01  6.12763978E-02  1.07441705E+01
  9    9    9      Se   34  --   2.14407832E+02  3.31047226E+01  2.76672485E-01  6.63738673E+00
  10   10   10     Se   34  --   1.92672508E+02  3.49635724E+01  2.18594018E-01  6.60962584E+00
  11   11   11     Se   34  --   1.92861583E+02  3.38685677E+01 -3.67131056E-01  6.61074510E+00
  12   12   12     Se   34  --   2.14551711E+02  4.31535695E+01  1.87171780E-01  6.63674805E+00
  13   13   13     Br   35  --   3.36389770E+02  3.46962324E+01 -4.26946542E-01  7.83493326E+00
  14   14   14     Br   35  --   3.37588363E+02  3.46482737E+01 -9.28875844E-01  7.83529536E+00
  15   15   15     Br   35  --   2.99461476E+02  3.69572264E+01 -3.65480728E-01  7.73637076E+00
  16   16   16     Br   35  --   3.36045446E+02  3.42965083E+01 -3.84975701E-01  7.83477716E+00
  17   17   17     Br   35  --   3.37985252E+02  3.43349265E+01 -1.24661069E-01  7.83553768E+00
  18   18   18     Br   35  --   2.99923582E+02  3.50437794E+01 -4.57900196E-01  7.73714087E+00
  19   19   19     Br   35  --   3.38082358E+02  3.42516798E+01  1.03824721E-01  7.83562801E+00
  20   20   20     Br   35  --   3.38015490E+02  3.44768142E+01 -5.78402276E-01  7.83550853E+00
  21   21   21     Br   35  --   3.36790221E+02  3.74220985E+01 -1.50458443E+00  7.83460324E+00
  22   22   22     Br   35  --   3.37921996E+02  3.45452287E+01 -2.07177125E-01  7.83553218E+00
  23   23   23     Br   35  --   3.37482182E+02  3.51893051E+01 -4.41640689E-01  7.83521334E+00
  24   24   24     Br   35  --   3.37064623E+02  3.83992227E+01 -1.64703297E+00  7.83470599E+00
  25   25   25     Rb   37  --   2.01870623E+02  3.50201506E+01  6.82909850E-01  8.16442652E+00
  26   26   26     Rb   37  --   2.01331221E+02  3.45620538E+01  1.84931691E-01  8.16494766E+00
  27   27   27     Rb   37  --   1.99394069E+02  3.95841028E+01  8.83355799E-01  8.16689014E+00
  28   28   28     Rb   37  --   2.01688101E+02  3.91780672E+01  8.76777304E-01  8.16458718E+00
  29   29   29     Rb   37  --   1.99585337E+02  3.48915005E+01  1.09217463E+00  8.16662259E+00
  30   30   30     Rb   37  --   2.00100895E+02  3.46280127E+01  1.01287996E-01  8.16391032E+00
  31   31   31     Rb   37  --   2.01262790E+02  3.47365811E+01  2.49171916E-01  8.16508324E+00
  32   32   32     Rb   37  --   2.01885670E+02  3.87155879E+01  4.81663787E-01  8.16439340E+00
  33   33   33     Rb   37  --   2.02074377E+02  3.54088620E+01  6.61862183E-02  8.16420902E+00
  34   34   34     Rb   37  --   2.01703774E+02  3.47393588E+01  4.43189250E-02  8.16454255E+00
  35   35   35     Rb   37  --   1.99932663E+02  3.80926457E+01  4.61633044E-01  8.16395854E+00
  36   36   36     Rb   37  --   2.02218459E+02  3.53357189E+01  8.00679683E-01  8.16414100E+00
------------------------------------------------------------------------------------------------
  Sum                            7.96732747E+03  1.23042444E+03 -2.40920617E-11  3.04000003E+02
```

critic2 took 66.8 s, reading the grids included, with 16 threads (AMD EPYC).

The basins hold 304.000 of the cell's 304 valence electrons, and fill 1180.64 of its 1180.64 Å³. An atom's charge is the valence count that the calculation gives it, less the electrons N in its basin. Its radius is that of a sphere of the basin's volume.

| Site | Atoms | Fractional position | Valence | N | Charge (e) | Volume (Å³) | Radius (Å) |
| --- | --- | --- | --- | --- | --- | --- | --- |
| Rb1 | 1 | 0.507 0.221 0.469 | 9 | 8.164 | +0.836 | 29.91 | 1.93 |
| Rb2 | 1 | 0.381 0.115 0.739 | 9 | 8.165 | +0.835 | 29.83 | 1.92 |
| Rb3 | 1 | 0.128 0.799 0.267 | 9 | 8.167 | +0.833 | 29.55 | 1.92 |
| Rb4 | 1 | 0.443 0.169 0.604 | 9 | 8.165 | +0.835 | 29.89 | 1.93 |
| Rb5 | 1 | 0.326 0.061 0.874 | 9 | 8.167 | +0.833 | 29.58 | 1.92 |
| Rb6 | 1 | 0.742 0.540 0.943 | 9 | 8.164 | +0.836 | 29.65 | 1.92 |
| Rb7 | 1 | 0.049 0.747 0.402 | 9 | 8.165 | +0.835 | 29.82 | 1.92 |
| Rb8 | 1 | 0.905 0.642 0.672 | 9 | 8.164 | +0.836 | 29.92 | 1.93 |
| Rb9 | 1 | 0.568 0.274 0.333 | 9 | 8.164 | +0.836 | 29.94 | 1.93 |
| Rb10 | 1 | 0.976 0.695 0.537 | 9 | 8.165 | +0.835 | 29.89 | 1.93 |
| Rb11 | 1 | 0.614 0.320 0.198 | 9 | 8.164 | +0.836 | 29.63 | 1.92 |
| Rb12 | 1 | 0.831 0.588 0.808 | 9 | 8.164 | +0.836 | 29.97 | 1.93 |
| Cu1 | 1 | 0.823 0.875 0.133 | 11 | 10.641 | +0.359 | 14.67 | 1.52 |
| Cu2 | 1 | 0.365 0.986 0.035 | 11 | 10.744 | +0.256 | 14.32 | 1.51 |
| Cu3 | 1 | 0.444 0.618 0.056 | 11 | 10.721 | +0.279 | 14.14 | 1.50 |
| Cu4 | 1 | 0.886 0.983 0.008 | 11 | 10.642 | +0.358 | 14.74 | 1.52 |
| Cu5 | 1 | 0.330 0.872 0.106 | 11 | 10.745 | +0.255 | 14.36 | 1.51 |
| Cu6 | 1 | 0.426 0.241 0.085 | 11 | 10.714 | +0.286 | 14.07 | 1.50 |
| Cu7 | 1 | 0.939 0.111 0.074 | 11 | 10.752 | +0.248 | 13.73 | 1.49 |
| Cu8 | 1 | 0.945 0.746 0.067 | 11 | 10.744 | +0.256 | 13.63 | 1.48 |
| Se1 | 1 | 0.118 0.148 0.134 | 6 | 6.637 | -0.637 | 31.77 | 1.96 |
| Se2 | 1 | 0.663 0.268 0.028 | 6 | 6.610 | -0.610 | 28.55 | 1.90 |
| Se3 | 1 | 0.620 0.591 0.113 | 6 | 6.611 | -0.611 | 28.58 | 1.90 |
| Se4 | 1 | 0.182 0.710 0.007 | 6 | 6.637 | -0.637 | 31.79 | 1.97 |
| Br1 | 1 | 0.852 0.088 0.807 | 7 | 7.835 | -0.835 | 49.85 | 2.28 |
| Br2 | 1 | 0.911 0.142 0.672 | 7 | 7.835 | -0.835 | 50.03 | 2.29 |
| Br3 | 1 | 0.671 0.821 0.202 | 7 | 7.736 | -0.736 | 44.38 | 2.20 |
| Br4 | 1 | 0.587 0.773 0.334 | 7 | 7.835 | -0.835 | 49.80 | 2.28 |
| Br5 | 1 | 0.975 0.195 0.536 | 7 | 7.835 | -0.835 | 50.08 | 2.29 |
| Br6 | 1 | 0.804 0.038 0.940 | 7 | 7.737 | -0.737 | 44.44 | 2.20 |
| Br7 | 1 | 0.369 0.615 0.740 | 7 | 7.836 | -0.836 | 50.10 | 2.29 |
| Br8 | 1 | 0.441 0.668 0.605 | 7 | 7.835 | -0.835 | 50.09 | 2.29 |
| Br9 | 1 | 0.093 0.300 0.265 | 7 | 7.835 | -0.835 | 49.91 | 2.28 |
| Br10 | 1 | 0.038 0.248 0.401 | 7 | 7.835 | -0.835 | 50.07 | 2.29 |
| Br11 | 1 | 0.512 0.721 0.469 | 7 | 7.835 | -0.835 | 50.01 | 2.29 |
| Br12 | 1 | 0.288 0.561 0.876 | 7 | 7.835 | -0.835 | 49.95 | 2.28 |

For an error bar the charges were found again in r²SCAN with lighter settings: 500 eV, a 3×2×1 mesh, a grid of 60×90×432 points and no rVV10.

```
* Integrated atomic properties
# Integrable properties 1 to 4
# Id   cp   ncp   Name  Z   mult     Volume            Pop             Lap          electrons
  1    1    1      Cu   29  --   9.82505121E+01  2.70826717E+01 -3.49768293E-01  1.06374404E+01
  2    2    2      Cu   29  --   9.67264999E+01  3.08651650E+01 -3.83227931E-01  1.07420735E+01
  3    3    3      Cu   29  --   9.58060066E+01  2.73778645E+01 -3.25137509E-01  1.07201327E+01
  4    4    4      Cu   29  --   9.86957193E+01  2.71526260E+01 -9.93129582E-01  1.06381857E+01
  5    5    5      Cu   29  --   9.69998136E+01  2.78073913E+01  5.23888513E-01  1.07431636E+01
  6    6    6      Cu   29  --   9.53468633E+01  2.71860906E+01 -2.58067416E-01  1.07138843E+01
  7    7    7      Cu   29  --   9.21064072E+01  3.00336171E+01 -2.02790861E-01  1.07421724E+01
  8    8    8      Cu   29  --   9.14591337E+01  2.88829511E+01 -1.63064160E-01  1.07350601E+01
  9    9    9      Se   34  --   2.14071551E+02  3.56064432E+01  5.24072809E-01  6.64075806E+00
  10   10   10     Se   34  --   1.93967897E+02  3.97515812E+01  3.22130054E-01  6.61989287E+00
  11   11   11     Se   34  --   1.94209304E+02  3.90809114E+01 -4.79824213E-02  6.62126228E+00
  12   12   12     Se   34  --   2.14174643E+02  5.75774223E+01  2.61603809E-02  6.63993482E+00
  13   13   13     Br   35  --   3.36367819E+02  3.45878140E+01 -3.12322906E+00  7.83897640E+00
  14   14   14     Br   35  --   3.37479049E+02  3.47535615E+01 -3.05216742E-03  7.83677164E+00
  15   15   15     Br   35  --   2.99010829E+02  3.70930280E+01 -1.16558715E-01  7.73792587E+00
  16   16   16     Br   35  --   3.35999351E+02  3.42184455E+01 -1.17197044E-01  7.83895984E+00
  17   17   17     Br   35  --   3.37842358E+02  3.41818784E+01 -1.12005746E-01  7.83629711E+00
  18   18   18     Br   35  --   2.99575590E+02  3.44487112E+01 -3.55296919E-02  7.73877485E+00
  19   19   19     Br   35  --   3.37945148E+02  3.54165206E+01  2.98051113E-03  7.83782567E+00
  20   20   20     Br   35  --   3.37922256E+02  3.43152368E+01 -5.87778689E-02  7.83676260E+00
  21   21   21     Br   35  --   3.36818316E+02  3.41894442E+01 -4.39415472E-01  7.83869501E+00
  22   22   22     Br   35  --   3.37819949E+02  3.47998344E+01 -7.57432838E-02  7.83798522E+00
  23   23   23     Br   35  --   3.37303554E+02  3.47467408E+01 -9.74855202E-02  7.83639653E+00
  24   24   24     Br   35  --   3.37097999E+02  3.41736803E+01  1.43643528E+00  7.83931960E+00
  25   25   25     Rb   37  --   2.01960187E+02  3.44699979E+01  3.06129896E-01  8.16191502E+00
  26   26   26     Rb   37  --   2.01415689E+02  3.45103598E+01 -1.53300739E-01  8.16238070E+00
  27   27   27     Rb   37  --   1.99537052E+02  3.52303691E+01  4.75581411E-01  8.16585430E+00
  28   28   28     Rb   37  --   2.01761825E+02  3.48141872E+01  2.62927749E-01  8.16155908E+00
  29   29   29     Rb   37  --   1.99694141E+02  3.44768031E+01 -1.02709790E-01  8.16567033E+00
  30   30   30     Rb   37  --   2.00227493E+02  3.44280102E+01  4.76248641E-02  8.16157136E+00
  31   31   31     Rb   37  --   2.01368361E+02  3.45801901E+01  1.35376144E-01  8.16256062E+00
  32   32   32     Rb   37  --   2.01985781E+02  3.44724587E+01  4.71599799E-02  8.16216740E+00
  33   33   33     Rb   37  --   2.02205200E+02  3.56144614E+01  1.91859805E-01  8.16253628E+00
  34   34   34     Rb   37  --   2.01787367E+02  3.45511073E+01 -9.17180690E-02  8.16154694E+00
  35   35   35     Rb   37  --   2.00053478E+02  3.46727226E+01  2.39105513E-01  8.16133245E+00
  36   36   36     Rb   37  --   2.02334328E+02  4.75449018E+01  2.70845842E+00  8.16225877E+00
------------------------------------------------------------------------------------------------
  Sum                            7.96732747E+03  1.24469520E+03 -4.22906155E-12  3.04000004E+02
```

critic2 took 8.9 s, reading the grids included, with 16 threads (AMD EPYC).

Then they were found with those settings in the hybrid HSE06.

```
       N       E                     dE             d eps       ncg     rms          rms(c)
DAV:   1    -0.160426585184E+03   -0.16043E+03   -0.43013E+00  1936   0.180E+01    0.192E+01
DAV:   2    -0.160542661122E+03   -0.11608E+00   -0.21187E+00  1592   0.856E+00    0.149E+01
DAV:   3    -0.160544265052E+03   -0.16039E-02   -0.29867E-01  1936   0.224E+00    0.113E+01
DAV:   4    -0.160540508521E+03    0.37565E-02   -0.51545E-02  1696   0.927E-01    0.781E+00
DAV:   5    -0.160537949520E+03    0.25590E-02   -0.12231E-02  1400   0.521E-01    0.551E+00
DAV:   6    -0.160536169232E+03    0.17803E-02   -0.19537E-03   916   0.262E-01    0.408E+00
DAV:   7    -0.160535253809E+03    0.91542E-03   -0.13322E-03   804   0.200E-01    0.303E+00
DAV:   8    -0.160534784090E+03    0.46972E-03   -0.86739E-04   748   0.165E-01    0.226E+00
DAV:   9    -0.160534555469E+03    0.22862E-03   -0.74910E-04   736   0.151E-01    0.168E+00
DAV:  10    -0.160534453623E+03    0.10185E-03   -0.60906E-04   728   0.139E-01    0.124E+00
DAV:  11    -0.160534413724E+03    0.39899E-04   -0.49384E-04   716   0.122E-01    0.916E-01
DAV:  12    -0.160534402590E+03    0.11135E-04   -0.38276E-04   716   0.110E-01    0.672E-01
DAV:  13    -0.160534403803E+03   -0.12137E-05   -0.29962E-04   716   0.951E-02    0.486E-01
DAV:  14    -0.160534409408E+03   -0.56049E-05   -0.23189E-04   728   0.847E-02
   1 F= -.16053441E+03 E0= -.16053441E+03  d E =-.365772E-17
```

```
* Integrated atomic properties
# Integrable properties 1 to 4
# Id   cp   ncp   Name  Z   mult     Volume            Pop             Lap          electrons
  1    1    1      Cu   29  --   9.74242398E+01  2.70959202E+01 -3.72873320E-01  1.06514677E+01
  2    2    2      Cu   29  --   9.59343750E+01  3.08644353E+01 -4.10240219E-01  1.07421002E+01
  3    3    3      Cu   29  --   9.51676539E+01  2.73846345E+01 -3.47121602E-01  1.07278251E+01
  4    4    4      Cu   29  --   9.78534421E+01  2.71658983E+01 -1.04386649E+00  1.06524020E+01
  5    5    5      Cu   29  --   9.61964483E+01  2.78062330E+01  5.16166325E-01  1.07431736E+01
  6    6    6      Cu   29  --   9.46776001E+01  2.71923871E+01 -2.56380295E-01  1.07210770E+01
  7    7    7      Cu   29  --   9.15548421E+01  3.00321526E+01 -2.13156226E-01  1.07415269E+01
  8    8    8      Cu   29  --   9.08778902E+01  2.88813573E+01 -1.55319836E-01  1.07338863E+01
  9    9    9      Se   34  --   2.14802617E+02  3.55910069E+01  5.73254898E-01  6.62700518E+00
  10   10   10     Se   34  --   1.95317262E+02  3.97433164E+01  3.61985451E-01  6.61313046E+00
  11   11   11     Se   34  --   1.95527302E+02  3.90716636E+01 -2.13404079E-02  6.61414636E+00
  12   12   12     Se   34  --   2.14941898E+02  5.75628637E+01  6.55400524E-02  6.62670602E+00
  13   13   13     Br   35  --   3.35951226E+02  3.45867674E+01 -3.16903576E+00  7.83515378E+00
  14   14   14     Br   35  --   3.37233176E+02  3.47520352E+01  1.41937117E-02  7.83658101E+00
  15   15   15     Br   35  --   2.99683840E+02  3.70962786E+01 -7.78756578E-02  7.74038946E+00
  16   16   16     Br   35  --   3.35597059E+02  3.42174482E+01 -1.22459573E-01  7.83508308E+00
  17   17   17     Br   35  --   3.37649047E+02  3.41802493E+01 -1.06097107E-01  7.83718584E+00
  18   18   18     Br   35  --   3.00211943E+02  3.44524400E+01 -6.54973035E-03  7.74100758E+00
  19   19   19     Br   35  --   3.37657900E+02  3.54152592E+01  4.32671268E-02  7.83636358E+00
  20   20   20     Br   35  --   3.37709912E+02  3.43136110E+01 -6.53430947E-02  7.83721472E+00
  21   21   21     Br   35  --   3.36398374E+02  3.41883166E+01 -4.56924520E-01  7.83506335E+00
  22   22   22     Br   35  --   3.37529073E+02  3.47985470E+01 -7.96680620E-02  7.83644012E+00
  23   23   23     Br   35  --   3.37084832E+02  3.47451678E+01 -1.03807709E-01  7.83660031E+00
  24   24   24     Br   35  --   3.36641171E+02  3.41727266E+01  1.33773180E+00  7.83476309E+00
  25   25   25     Rb   37  --   2.02269884E+02  3.44712627E+01  3.03556110E-01  8.16356874E+00
  26   26   26     Rb   37  --   2.01695448E+02  3.45117895E+01 -1.49924363E-01  8.16380998E+00
  27   27   27     Rb   37  --   1.99677460E+02  3.52322645E+01  4.61176367E-01  8.16545550E+00
  28   28   28     Rb   37  --   2.02082920E+02  3.48152970E+01  2.46412153E-01  8.16389681E+00
  29   29   29     Rb   37  --   1.99835948E+02  3.44788264E+01 -1.03833404E-01  8.16498301E+00
  30   30   30     Rb   37  --   2.00598132E+02  3.44297906E+01  3.95556722E-02  8.16245461E+00
  31   31   31     Rb   37  --   2.01641452E+02  3.45815776E+01  1.38392485E-01  8.16396054E+00
  32   32   32     Rb   37  --   2.02286662E+02  3.44737541E+01  1.41908386E-02  8.16354505E+00
  33   33   33     Rb   37  --   2.02467469E+02  3.56158963E+01  1.93125707E-01  8.16277201E+00
  34   34   34     Rb   37  --   2.02106999E+02  3.45522173E+01 -7.05843827E-02  8.16394981E+00
  35   35   35     Rb   37  --   2.00440291E+02  3.46743239E+01  2.28248643E-01  8.16278808E+00
  36   36   36     Rb   37  --   2.02601684E+02  4.75466163E+01  2.79560442E+00  8.16252753E+00
------------------------------------------------------------------------------------------------
  Sum                            7.96732747E+03  1.24469433E+03 -2.30881980E-12  3.04000004E+02
```

The error bar is the root of the sum of the squares of the two changes in each element's mean. It covers the settings and the choice between these two functionals, and not the choice of how to divide space.

| Element | First run (e) | Lighter settings (e) | HSE06 (e) | ± |
| --- | --- | --- | --- | --- |
| Rb | +0.835 | +0.837 | +0.836 | 0.002 |
| Cu | +0.287 | +0.291 | +0.286 | 0.006 |
| Se | -0.624 | -0.630 | -0.620 | 0.012 |
| Br | -0.819 | -0.821 | -0.820 | 0.003 |

Hirshfeld's rule divides space otherwise. It shares the density at each point among the atoms in proportion to their free, neutral densities, and usually gives smaller charges. Here it was applied to the smooth valence density of the first run.

```
* Integrated atomic properties
# Integrable properties 1 to 4
# Id   cp   ncp   Name  Z   mult     Volume            Pop             Lap          electrons
  1    1    1      Cu   29  --   1.14742382E+02  2.78523933E+01 -3.10289847E-01  1.08666351E+01
  2    2    2      Cu   29  --   1.04492419E+02  2.80839185E+01 -2.35546282E-01  1.09133247E+01
  3    3    3      Cu   29  --   1.05500666E+02  3.02654029E+01 -4.44894502E-01  1.08870903E+01
  4    4    4      Cu   29  --   1.14835722E+02  2.77100417E+01 -3.03320195E-01  1.08662742E+01
  5    5    5      Cu   29  --   1.04571359E+02  2.78628976E+01 -2.39929964E-01  1.09128236E+01
  6    6    6      Cu   29  --   1.05625202E+02  2.94685649E+01 -4.36161371E-01  1.08871257E+01
  7    7    7      Cu   29  --   1.00047701E+02  2.85804789E+01 -2.25926235E-01  1.09210867E+01
  8    8    8      Cu   29  --   1.00090681E+02  2.79001260E+01 -2.12575347E-01  1.09212349E+01
  9    9    9      Se   34  --   1.76323348E+02  3.26451199E+01  3.12358869E-01  6.19949135E+00
  10   10   10     Se   34  --   1.63947648E+02  3.45326650E+01  4.39277946E-01  6.20027400E+00
  11   11   11     Se   34  --   1.63826091E+02  3.34366662E+01  4.42154723E-01  6.20039736E+00
  12   12   12     Se   34  --   1.76381629E+02  4.26948087E+01  2.94842609E-01  6.19970424E+00
  13   13   13     Br   35  --   2.25360505E+02  3.41234447E+01 -1.22482785E+00  7.27468012E+00
  14   14   14     Br   35  --   2.25701242E+02  3.40750251E+01 -1.22646524E+00  7.27454682E+00
  15   15   15     Br   35  --   2.14884841E+02  3.64504506E+01 -9.50487529E-01  7.23990097E+00
  16   16   16     Br   35  --   2.25218817E+02  3.37237011E+01 -1.22468880E+00  7.27451506E+00
  17   17   17     Br   35  --   2.25865960E+02  3.37615822E+01 -1.22652434E+00  7.27466688E+00
  18   18   18     Br   35  --   2.15173378E+02  3.45369089E+01 -9.50609193E-01  7.24055375E+00
  19   19   19     Br   35  --   2.25935440E+02  3.36782356E+01 -1.22654618E+00  7.27464888E+00
  20   20   20     Br   35  --   2.25884350E+02  3.39035252E+01 -1.22636792E+00  7.27469194E+00
  21   21   21     Br   35  --   2.26498537E+02  3.68541573E+01 -1.21440634E+00  7.27903950E+00
  22   22   22     Br   35  --   2.25866473E+02  3.39717844E+01 -1.22681816E+00  7.27455535E+00
  23   23   23     Br   35  --   2.25656167E+02  3.46160741E+01 -1.22678420E+00  7.27448463E+00
  24   24   24     Br   35  --   2.26615549E+02  3.78313127E+01 -1.21494843E+00  7.27916776E+00
  25   25   25     Rb   37  --   3.13844042E+02  3.55930924E+01  1.22595351E+00  8.72490502E+00
  26   26   26     Rb   37  --   3.13215871E+02  3.51359408E+01  1.22753402E+00  8.72630715E+00
  27   27   27     Rb   37  --   3.13410831E+02  4.01716160E+01  1.27507580E+00  8.74117595E+00
  28   28   28     Rb   37  --   3.13757142E+02  3.97513815E+01  1.22635441E+00  8.72541904E+00
  29   29   29     Rb   37  --   3.13870666E+02  3.54789456E+01  1.27458926E+00  8.74085887E+00
  30   30   30     Rb   37  --   3.06127539E+02  3.52335383E+01  1.34931553E+00  8.75202447E+00
  31   31   31     Rb   37  --   3.13022062E+02  3.53104226E+01  1.22772503E+00  8.72639426E+00
  32   32   32     Rb   37  --   3.13914930E+02  3.92885914E+01  1.22587963E+00  8.72493194E+00
  33   33   33     Rb   37  --   3.13634242E+02  3.59819579E+01  1.22722001E+00  8.72484206E+00
  34   34   34     Rb   37  --   3.13753085E+02  3.53126637E+01  1.22655494E+00  8.72536750E+00
  35   35   35     Rb   37  --   3.05802221E+02  3.86983012E+01  1.34623535E+00  8.75219668E+00
  36   36   36     Rb   37  --   3.13928735E+02  3.59087004E+01  1.22704629E+00  8.72466623E+00
------------------------------------------------------------------------------------------------
  Sum                            7.96732747E+03  1.23042444E+03 -2.47398768E-10  3.04000003E+02
```

critic2 took 21.6 s, reading the grids included, with 16 threads (AMD EPYC).

| Element | Valence | Mean N | Hirshfeld charge (e) | Bader charge (e) |
| --- | --- | --- | --- | --- |
| Rb | 9 | 8.732 | +0.268 | +0.835 |
| Cu | 11 | 10.897 | +0.103 | +0.287 |
| Se | 6 | 6.200 | -0.200 | -0.624 |
| Br | 7 | 7.270 | -0.270 | -0.819 |

The nominal charges are oxidation states that were assumed with the composition, and not calculated, so they need not be this structure's. Against them the mean Bader charges are Rb +0.84 for +1 (84%), Cu +0.29 for +1 (29%), Se -0.62 for -2 (31%) and Br -0.82 for -1 (82%).

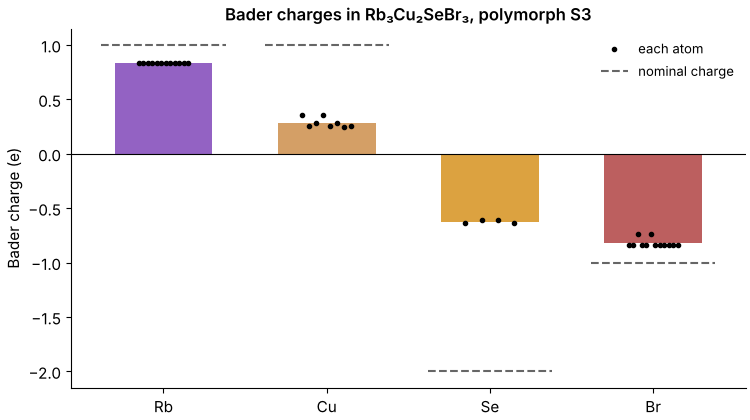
The Bader charge of each atom (dots) and each element's mean (bars), with the assumed nominal charges (dashed).

Neighbours are pairs with no third atom in the sphere that they span, and within 1.2 times either atom's nearest distance, with each distance scaled by the two covalent radii. A contact with under a fifth of the density of the densest one between the same elements is left out, as is one whose line dips twice. Along each pair's straight line the density of all electrons was interpolated, and its least value found. That lies close to the bond critical point of an unbent bond. It is low where closed shells touch, and higher where electrons are shared. Its place divides the distance into two radii.

| Pair | Distance (Å) | In the cell | Least density (e/Å³) | First radius (Å) | Second radius (Å) |
| --- | --- | --- | --- | --- | --- |
| Cu3–Se3 | 2.283 | 1 | 0.564 | 1.05 | 1.23 |
| Cu6–Se2 | 2.283 | 1 | 0.565 | 1.05 | 1.23 |
| Cu3–Se4 | 2.286 | 1 | 0.564 | 1.05 | 1.23 |
| Cu6–Se1 | 2.287 | 1 | 0.563 | 1.05 | 1.23 |
| Cu4–Se4 | 2.348 | 1 | 0.497 | 1.08 | 1.27 |
| Cu1–Se1 | 2.350 | 1 | 0.495 | 1.08 | 1.27 |
| Cu1–Se3 | 2.353 | 1 | 0.488 | 1.08 | 1.27 |
| Cu4–Se2 | 2.353 | 1 | 0.488 | 1.08 | 1.27 |
| Cu5–Se3 | 2.385 | 1 | 0.470 | 1.07 | 1.31 |
| Cu2–Se2 | 2.388 | 1 | 0.468 | 1.07 | 1.31 |
| Cu7–Se2 | 2.393 | 1 | 0.461 | 1.10 | 1.29 |
| Cu8–Se3 | 2.394 | 1 | 0.460 | 1.08 | 1.32 |
| Cu5–Se1 | 2.396 | 1 | 0.456 | 1.10 | 1.29 |
| Cu2–Se4 | 2.398 | 1 | 0.454 | 1.10 | 1.29 |
| Cu7–Se1 | 2.414 | 1 | 0.439 | 1.11 | 1.30 |
| Cu8–Se4 | 2.415 | 1 | 0.438 | 1.11 | 1.30 |
| Cu1–Br3 | 2.527 | 1 | 0.333 | 1.11 | 1.42 |
| Cu4–Br6 | 2.531 | 1 | 0.330 | 1.11 | 1.42 |
| Cu7–Cu8 | 2.519 | 1 | 0.270 | 1.26 | 1.26 |
| Cu2–Cu4 | 2.567 | 1 | 0.257 | 1.28 | 1.28 |
| Cu1–Cu5 | 2.570 | 1 | 0.256 | 1.28 | 1.28 |
| Cu6–Cu7 | 2.580 | 1 | 0.254 | 1.29 | 1.29 |
| Cu3–Cu8 | 2.582 | 1 | 0.253 | 1.29 | 1.29 |
| Cu5–Cu8 | 2.587 | 1 | 0.243 | 1.29 | 1.29 |
| Cu2–Cu7 | 2.596 | 1 | 0.240 | 1.30 | 1.30 |
| Cu1–Cu7 | 2.598 | 1 | 0.249 | 1.32 | 1.27 |
| Cu2–Cu3 | 2.604 | 1 | 0.246 | 1.30 | 1.30 |
| Cu4–Cu8 | 2.604 | 1 | 0.247 | 1.33 | 1.28 |
| Cu5–Cu6 | 2.610 | 1 | 0.244 | 1.30 | 1.30 |
| Cu1–Cu8 | 2.616 | 1 | 0.253 | 1.33 | 1.28 |
| Cu4–Cu7 | 2.616 | 1 | 0.253 | 1.33 | 1.28 |
| Cu2–Cu5 | 2.621 | 1 | 0.228 | 1.31 | 1.31 |
| Cu2–Cu6 | 2.621 | 1 | 0.249 | 1.28 | 1.34 |
| Cu1–Cu5 | 2.629 | 1 | 0.230 | 1.31 | 1.31 |
| Cu3–Cu5 | 2.634 | 1 | 0.245 | 1.34 | 1.29 |
| Cu2–Cu4 | 2.635 | 1 | 0.227 | 1.32 | 1.32 |
| Cu3–Cu8 | 2.642 | 1 | 0.229 | 1.32 | 1.32 |
| Cu6–Cu7 | 2.643 | 1 | 0.229 | 1.32 | 1.32 |
| Cu3–Cu6 | 2.702 | 1 | 0.192 | 1.35 | 1.35 |
| Cu2–Cu8 | 2.747 | 1 | 0.210 | 1.37 | 1.37 |
| Cu5–Cu7 | 2.757 | 1 | 0.208 | 1.38 | 1.38 |
| Rb3–Br3 | 3.324 | 1 | 0.090 | 1.60 | 1.73 |
| Rb5–Br6 | 3.325 | 1 | 0.090 | 1.60 | 1.73 |
| Rb11–Br9 | 3.369 | 1 | 0.083 | 1.58 | 1.79 |
| Rb6–Br12 | 3.370 | 1 | 0.083 | 1.58 | 1.79 |
| Rb3–Br4 | 3.390 | 1 | 0.080 | 1.63 | 1.76 |
| Rb5–Br1 | 3.392 | 1 | 0.079 | 1.63 | 1.76 |
| Rb3–Br3 | 3.393 | 1 | 0.077 | 1.63 | 1.76 |
| Rb5–Br6 | 3.397 | 1 | 0.076 | 1.63 | 1.77 |
| Rb2–Br1 | 3.398 | 1 | 0.078 | 1.63 | 1.77 |
| Rb7–Br4 | 3.398 | 1 | 0.078 | 1.63 | 1.77 |
| Rb9–Br9 | 3.401 | 1 | 0.077 | 1.63 | 1.77 |
| Rb12–Br12 | 3.402 | 1 | 0.077 | 1.63 | 1.77 |
| Rb6–Br6 | 3.408 | 1 | 0.076 | 1.60 | 1.81 |
| Rb11–Br3 | 3.408 | 1 | 0.076 | 1.60 | 1.81 |
| Rb9–Br10 | 3.409 | 1 | 0.077 | 1.60 | 1.81 |
| Rb2–Br2 | 3.410 | 1 | 0.076 | 1.60 | 1.81 |
| Rb7–Br11 | 3.411 | 1 | 0.076 | 1.60 | 1.81 |
| Rb12–Br7 | 3.411 | 1 | 0.076 | 1.60 | 1.81 |
| Rb1–Br11 | 3.412 | 2 | 0.076 | 1.60 | 1.81 |
| Rb4–Br8 | 3.412 | 2 | 0.076 | 1.60 | 1.81 |
| Rb7–Br10 | 3.412 | 1 | 0.076 | 1.60 | 1.81 |
| Rb8–Br2 | 3.412 | 2 | 0.076 | 1.60 | 1.81 |
| Rb10–Br5 | 3.412 | 2 | 0.076 | 1.60 | 1.81 |
| Rb2–Br7 | 3.413 | 2 | 0.076 | 1.60 | 1.81 |
| Rb7–Br10 | 3.413 | 1 | 0.076 | 1.60 | 1.81 |
| Rb9–Br4 | 3.413 | 1 | 0.076 | 1.60 | 1.81 |
| Rb12–Br1 | 3.413 | 1 | 0.076 | 1.60 | 1.81 |
| Rb4–Br2 | 3.414 | 1 | 0.076 | 1.60 | 1.81 |
| Rb9–Br4 | 3.414 | 1 | 0.076 | 1.60 | 1.81 |
| Rb12–Br1 | 3.414 | 1 | 0.076 | 1.60 | 1.81 |
| Rb10–Br11 | 3.415 | 1 | 0.076 | 1.61 | 1.81 |
| Rb1–Br10 | 3.416 | 1 | 0.075 | 1.61 | 1.81 |
| Rb3–Br9 | 3.416 | 1 | 0.075 | 1.61 | 1.81 |
| Rb4–Br5 | 3.417 | 1 | 0.075 | 1.61 | 1.81 |
| Rb5–Br12 | 3.417 | 1 | 0.075 | 1.61 | 1.81 |
| Rb8–Br7 | 3.417 | 1 | 0.075 | 1.61 | 1.81 |
| Rb1–Br5 | 3.418 | 1 | 0.075 | 1.61 | 1.81 |
| Rb3–Br9 | 3.418 | 1 | 0.075 | 1.61 | 1.81 |
| Rb5–Br12 | 3.418 | 1 | 0.075 | 1.61 | 1.81 |
| Rb8–Br8 | 3.418 | 1 | 0.075 | 1.61 | 1.81 |
| Rb10–Br8 | 3.419 | 1 | 0.075 | 1.61 | 1.81 |
| Rb7–Br11 | 3.429 | 1 | 0.074 | 1.61 | 1.82 |
| Rb8–Br8 | 3.429 | 1 | 0.073 | 1.61 | 1.82 |
| Rb10–Br11 | 3.429 | 1 | 0.074 | 1.61 | 1.82 |
| Rb1–Br5 | 3.430 | 1 | 0.073 | 1.61 | 1.82 |
| Rb4–Br5 | 3.430 | 1 | 0.073 | 1.61 | 1.82 |
| Rb4–Br2 | 3.430 | 1 | 0.073 | 1.61 | 1.82 |
| Rb10–Br8 | 3.430 | 1 | 0.074 | 1.61 | 1.82 |
| Rb2–Br2 | 3.431 | 1 | 0.073 | 1.61 | 1.82 |
| Rb7–Br4 | 3.434 | 1 | 0.073 | 1.61 | 1.82 |
| Rb1–Br10 | 3.436 | 1 | 0.073 | 1.61 | 1.82 |
| Rb2–Br1 | 3.436 | 1 | 0.073 | 1.61 | 1.82 |
| Rb8–Br7 | 3.436 | 1 | 0.073 | 1.61 | 1.82 |
| Rb9–Br10 | 3.437 | 1 | 0.072 | 1.62 | 1.82 |
| Rb12–Br7 | 3.437 | 1 | 0.072 | 1.62 | 1.82 |
| Rb3–Br4 | 3.439 | 1 | 0.072 | 1.62 | 1.82 |
| Rb5–Br1 | 3.443 | 1 | 0.072 | 1.62 | 1.82 |
| Rb11–Br3 | 3.445 | 1 | 0.071 | 1.62 | 1.83 |
| Rb6–Br6 | 3.446 | 1 | 0.071 | 1.62 | 1.83 |
| Rb11–Br9 | 3.456 | 1 | 0.070 | 1.62 | 1.83 |
| Rb6–Br12 | 3.457 | 1 | 0.069 | 1.62 | 1.83 |
| Rb9–Br9 | 3.460 | 1 | 0.070 | 1.63 | 1.83 |
| Rb12–Br12 | 3.461 | 1 | 0.070 | 1.63 | 1.83 |
| Rb11–Se3 | 3.431 | 1 | 0.071 | 1.65 | 1.78 |
| Rb6–Se2 | 3.436 | 1 | 0.070 | 1.65 | 1.79 |
| Rb6–Se4 | 3.491 | 1 | 0.063 | 1.68 | 1.82 |
| Rb11–Se1 | 3.492 | 1 | 0.063 | 1.68 | 1.82 |
| Rb6–Se4 | 3.671 | 1 | 0.045 | 1.73 | 1.95 |
| Rb11–Se1 | 3.672 | 1 | 0.045 | 1.73 | 1.95 |
| Rb6–Cu4 | 4.045 | 1 | 0.031 | 1.90 | 2.14 |
| Rb11–Cu1 | 4.047 | 1 | 0.031 | 1.90 | 2.14 |

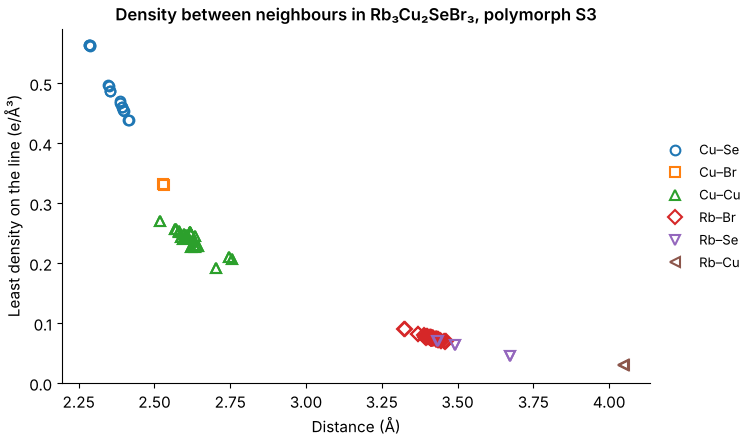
The least electron density on the straight line between each pair of neighbours, against their distance.

This is the density in e/Å³ along the densest contact of each pair of elements, against the share of the way from the first atom to the second.

| Share | Cu–Se, 2.28 Å | Cu–Br, 2.53 Å | Cu–Cu, 2.52 Å | Rb–Br, 3.32 Å | Rb–Se, 3.43 Å | Rb–Cu, 4.04 Å |
| --- | --- | --- | --- | --- | --- | --- |
| 0.15 | 28.1 | 21.7 | 21.9 | 4.92 | 4.39 | 2.81 |
| 0.20 | 11.3 | 7.6 | 7.8 | 2.29 | 2.12 | 1.36 |
| 0.25 | 4.28 | 2.67 | 2.83 | 1.25 | 1.12 | 0.583 |
| 0.30 | 1.8 | 1.08 | 1.19 | 0.623 | 0.541 | 0.23 |
| 0.35 | 0.939 | 0.544 | 0.609 | 0.297 | 0.25 | 0.0927 |
| 0.40 | 0.646 | 0.366 | 0.382 | 0.15 | 0.122 | 0.0444 |
| 0.45 | 0.567 | 0.334 | 0.292 | 0.0956 | 0.0763 | 0.0316 |
| 0.50 | 0.59 | 0.381 | 0.27 | 0.0942 | 0.0743 | 0.0326 |
| 0.55 | 0.681 | 0.488 | 0.292 | 0.133 | 0.104 | 0.0415 |
| 0.60 | 0.826 | 0.67 | 0.382 | 0.218 | 0.172 | 0.0577 |
| 0.65 | 1.05 | 0.936 | 0.609 | 0.372 | 0.295 | 0.0867 |
| 0.70 | 1.5 | 1.32 | 1.19 | 0.639 | 0.506 | 0.145 |
| 0.75 | 2.94 | 2.05 | 2.83 | 1.06 | 0.849 | 0.293 |
| 0.80 | 8.79 | 4.88 | 7.8 | 1.81 | 1.53 | 0.818 |
| 0.85 | 32 | 19.9 | 21.9 | 5.22 | 4.88 | 3.37 |

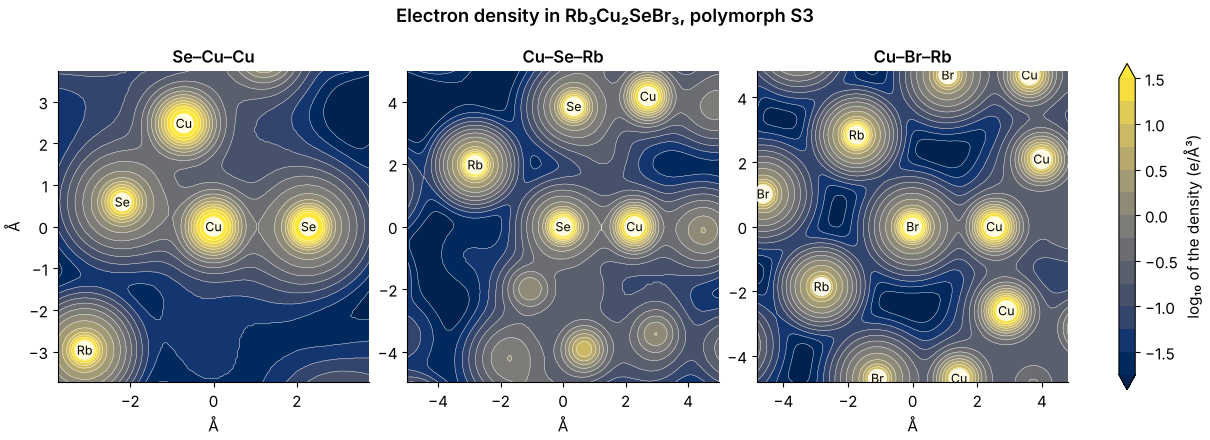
The density of all electrons in planes through Se–Cu–Cu, Cu–Se–Rb and Cu–Br–Rb, with contours a quarter of a decade apart. Atoms within 0.35 Å of a plane are labelled.

The electron localisation function, ELF, is near 1 where electrons pair, 0.5 in a uniform gas, and near 0 between closed shells. It was found from the smooth valence orbitals on a grid of 30×42×216 points, so it is only qualitative near a nucleus, and means nothing inside the cores. These are its values along the same lines.

| Share | Cu–Se | Cu–Br | Cu–Cu | Rb–Br | Rb–Se | Rb–Cu |
| --- | --- | --- | --- | --- | --- | --- |
| 0.25 | 0.11 | 0.14 | 0.19 | 0.89 | 0.88 | 0.83 |
| 0.30 | 0.16 | 0.15 | 0.23 | 0.83 | 0.81 | 0.62 |
| 0.35 | 0.18 | 0.12 | 0.20 | 0.59 | 0.57 | 0.20 |
| 0.40 | 0.21 | 0.11 | 0.18 | 0.19 | 0.17 | 0.03 |
| 0.45 | 0.35 | 0.23 | 0.20 | 0.05 | 0.04 | 0.02 |
| 0.50 | 0.58 | 0.46 | 0.21 | 0.07 | 0.06 | 0.03 |
| 0.55 | 0.73 | 0.69 | 0.20 | 0.33 | 0.30 | 0.05 |
| 0.60 | 0.80 | 0.82 | 0.18 | 0.69 | 0.71 | 0.09 |
| 0.65 | 0.82 | 0.86 | 0.20 | 0.83 | 0.86 | 0.11 |
| 0.70 | 0.80 | 0.86 | 0.23 | 0.88 | 0.90 | 0.14 |
| 0.75 | 0.74 | 0.83 | 0.19 | 0.89 | 0.91 | 0.15 |

| Pair | Mean ELF where the density is least |
| --- | --- |
| Cu–Se | 0.37 |
| Cu–Br | 0.19 |
| Cu–Cu | 0.21 |
| Rb–Br | 0.04 |
| Rb–Se | 0.03 |
| Rb–Cu | 0.02 |

Its maxima above 0.6 that lie over 0.45 Å from every nucleus mark bonding pairs, lone pairs, or the closed outer shell of an anion or a cation. One this close to a heavy atom can lie inside its core. In a void with almost no density the function is unreliable. Those over 0.5 Å beyond the nearest atom's covalent radius aren't listed. This is the highest beside each site.

| Nearest site | ELF | Fractional position | Distance (Å) | Next nearest | Its distance (Å) |
| --- | --- | --- | --- | --- | --- |
| Se2 | 0.92 | 0.667 0.357 0.009 | 0.87 | Rb6 | 2.60 |
| Se3 | 0.92 | 0.633 0.500 0.130 | 0.82 | Rb11 | 2.66 |
| Se1 | 0.91 | 0.133 0.167 0.157 | 0.86 | Cu1 | 2.72 |
| Se4 | 0.91 | 0.200 0.667 0.986 | 0.83 | Cu4 | 2.77 |
| Rb11 | 0.90 | 0.600 0.238 0.213 | 0.75 | Br3 | 2.92 |
| Rb6 | 0.90 | 0.867 0.500 0.954 | 0.77 | Se4 | 2.98 |
| Rb3 | 0.90 | 0.133 0.738 0.250 | 0.76 | Br3 | 2.95 |
| Rb9 | 0.90 | 0.700 0.333 0.333 | 0.76 | Br9 | 3.03 |
| Rb12 | 0.90 | 0.833 0.524 0.792 | 0.76 | Br1 | 2.98 |
| Rb8 | 0.90 | 0.900 0.571 0.690 | 0.76 | Br7 | 3.02 |
| Rb7 | 0.90 | 0.067 0.690 0.384 | 0.76 | Br4 | 3.02 |
| Rb5 | 0.90 | 0.333 0.976 0.889 | 0.75 | Br12 | 2.92 |
| Rb4 | 0.90 | 0.567 0.238 0.602 | 0.76 | Br5 | 3.00 |
| Rb10 | 0.90 | 0.100 0.762 0.537 | 0.75 | Br5 | 3.02 |
| Rb1 | 0.90 | 0.633 0.286 0.468 | 0.75 | Br10 | 3.02 |
| Rb2 | 0.90 | 0.400 0.190 0.722 | 0.77 | Br2 | 3.00 |
| Br6 | 0.89 | 0.667 0.119 0.940 | 0.86 | Cu4 | 2.84 |
| Br3 | 0.89 | 0.533 0.738 0.204 | 0.87 | Rb11 | 2.90 |
| Br9 | 0.88 | 0.933 0.262 0.273 | 0.84 | Rb9 | 2.70 |
| Br12 | 0.88 | 0.133 0.571 0.866 | 0.86 | Rb12 | 2.61 |
| Br1 | 0.88 | 0.000 0.048 0.796 | 0.84 | Rb2 | 2.67 |
| Br4 | 0.88 | 0.733 0.810 0.343 | 0.83 | Rb7 | 2.71 |
| Br7 | 0.88 | 0.233 0.619 0.727 | 0.84 | Rb8 | 2.60 |
| Br10 | 0.88 | 0.867 0.238 0.407 | 0.85 | Rb1 | 2.71 |
| Br8 | 0.88 | 0.433 0.548 0.602 | 0.84 | Rb4 | 2.58 |
| Br5 | 0.88 | 0.967 0.071 0.537 | 0.84 | Rb10 | 2.57 |
| Br2 | 0.88 | 0.900 0.262 0.676 | 0.84 | Rb8 | 2.59 |
| Br11 | 0.88 | 0.567 0.714 0.491 | 0.83 | Rb10 | 2.67 |

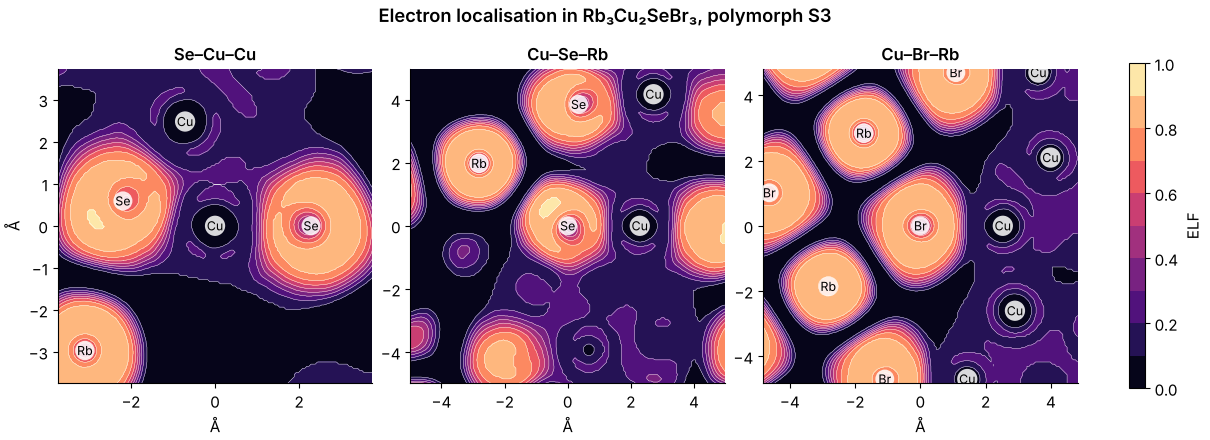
The electron localisation function of the valence electrons in planes through Se–Cu–Cu, Cu–Se–Rb and Cu–Br–Rb. Atoms within 0.35 Å of a plane are labelled, and values inside their cores mean nothing. Any specks or ragged edges where the density is low are numerical noise.

VASP averages an electron's electrostatic energy in the smooth density over a small sphere round each nucleus. Between atoms of one element, a lower energy tends to bind the core electrons more tightly. It isn't a core level, which also feels exchange and correlation, and the true shape of the atom's own shells inside its sphere. So calculated core levels can split by more or less. These are VASP's values in eV, with the atoms in order of atomic number.

```
 average (electrostatic) potential at core
       1 -63.3174       2 -63.3494       3 -63.5144       4 -63.3132       5 -63.3523
       6 -63.5148       7 -63.3489       8 -63.3489       9 -61.3999      10 -61.4580
      11 -61.4599      12 -61.3978      13 -68.5729      14 -68.5785      15 -68.7271
      16 -68.5780      17 -68.5801      18 -68.7173      19 -68.5749      20 -68.5785
      21 -68.5872      22 -68.5786      23 -68.5816      24 -68.5822      25 -59.7860
      26 -59.7687      27 -59.7139      28 -59.7799      29 -59.7119      30 -59.9143
      31 -59.7713      32 -59.7831      33 -59.7945      34 -59.7812      35 -59.9165
      36 -59.7924
```

| Site | Energy at the core (eV) | Below the element's mean (eV) | Madelung potential of the Bader charges (V) | Of the nominal charges (V) |
| --- | --- | --- | --- | --- |
| Rb1 | -59.786 | -0.01 | -6.28 | -8.72 |
| Rb2 | -59.769 | -0.02 | -6.31 | -8.76 |
| Rb3 | -59.714 | -0.08 | -6.35 | -8.75 |
| Rb4 | -59.780 | -0.01 | -6.29 | -8.73 |
| Rb5 | -59.712 | -0.08 | -6.36 | -8.79 |
| Rb6 | -59.914 | +0.12 | -6.16 | -8.72 |
| Rb7 | -59.771 | -0.02 | -6.30 | -8.73 |
| Rb8 | -59.783 | -0.01 | -6.29 | -8.73 |
| Rb9 | -59.794 | 0.00 | -6.28 | -8.71 |
| Rb10 | -59.781 | -0.01 | -6.29 | -8.72 |
| Rb11 | -59.916 | +0.12 | -6.15 | -8.68 |
| Rb12 | -59.792 | 0.00 | -6.29 | -8.74 |
| Cu1 | -63.317 | -0.07 | -2.85 | -3.13 |
| Cu2 | -63.349 | -0.03 | -0.24 | +2.85 |
| Cu3 | -63.514 | +0.13 | -1.61 | -1.50 |
| Cu4 | -63.313 | -0.07 | -2.86 | -3.16 |
| Cu5 | -63.352 | -0.03 | -0.24 | +2.82 |
| Cu6 | -63.515 | +0.13 | -1.66 | -1.47 |
| Cu7 | -63.349 | -0.03 | +0.06 | +3.66 |
| Cu8 | -63.349 | -0.03 | -0.01 | +3.66 |
| Se1 | -61.400 | -0.03 | +5.92 | +21.10 |
| Se2 | -61.458 | +0.03 | +5.94 | +22.79 |
| Se3 | -61.460 | +0.03 | +5.96 | +22.83 |
| Se4 | -61.398 | -0.03 | +5.90 | +21.07 |
| Br1 | -68.573 | -0.03 | +5.99 | +5.97 |
| Br2 | -68.579 | -0.02 | +6.00 | +5.98 |
| Br3 | -68.727 | +0.12 | +5.11 | +7.11 |
| Br4 | -68.578 | -0.03 | +6.01 | +6.01 |
| Br5 | -68.580 | -0.02 | +6.01 | +5.99 |
| Br6 | -68.717 | +0.11 | +5.09 | +7.05 |
| Br7 | -68.575 | -0.03 | +5.99 | +5.97 |
| Br8 | -68.579 | -0.02 | +6.00 | +5.99 |
| Br9 | -68.587 | -0.02 | +5.99 | +5.97 |
| Br10 | -68.579 | -0.02 | +6.00 | +5.99 |
| Br11 | -68.582 | -0.02 | +6.01 | +6.00 |
| Br12 | -68.582 | -0.02 | +5.98 | +5.93 |

The Madelung potentials are Ewald sums over point charges at the other nuclei. A higher one binds electrons more tightly, but it leaves out the atom's own charge and the shapes of its neighbours, so it need not follow small shifts. Their energy, E = ½ Σ qV, is -1.92 eV per atom with the Bader charges and -4.87 with the nominal ones.

## Thermal expansion and heat capacity of polymorph S3

The phonons here are calculated in the learned interatomic potential that was used for the structure search.

A harmonic crystal doesn't expand. A real one does because its frequencies change with strain, so that straining it can lower the phonons' free energy at the cost of some elastic energy. Two routes are taken. The first expands to first order about the static structure, which gives every direction. The second finds the least of the free energy over several volumes, which also gives the bulk modulus against temperature, but it keeps the static shape of the cell at each volume. Neither includes the change of frequency that the phonons' own amplitudes bring.

### Polymorph S3

The structure (P1, 36 atoms) was taken from DFT and relaxed again in the learned potential, since phonons need a structure at rest in the forces that are used. Its volume went from 32.795 to 32.741 Å³ per atom, a change of −0.2%, and the furthest that an atom moved within the cell was 0.128 Å. The conventional cell is then a = 4.893, b = 6.793 and c = 35.639 Å, with α = 94.2°, β = 93.9° and γ = 90.0°.

The force constants come from moving each of the 36 atoms of the primitive cell by ±0.02 Å along three axes, in a supercell of 1332 atoms whose shortest repeat is 36.6 Å. On a mesh of 16×12×2 wave vectors, which avoids Γ, the frequencies reach 9.32 THz and average 2.90 THz. The lowest is 0.09 THz, so none is imaginary.

The mesh's modes are spread as follows, per atom of the crystal. Each mode is divided among the elements by their shares of its kinetic energy.

| Frequency (THz) | All | Cu | Se | Br | Rb |
| --- | --- | --- | --- | --- | --- |
| 0.00 to 0.31 | 0.0030 | 0.0006 | 0.0004 | 0.0010 | 0.0011 |
| 0.31 to 0.62 | 0.0262 | 0.0047 | 0.0029 | 0.0090 | 0.0096 |
| 0.62 to 0.93 | 0.0966 | 0.0185 | 0.0117 | 0.0325 | 0.0340 |
| 0.93 to 1.24 | 0.1949 | 0.0298 | 0.0125 | 0.0739 | 0.0786 |
| 1.24 to 1.55 | 0.2380 | 0.0308 | 0.0137 | 0.0908 | 0.1027 |
| 1.55 to 1.86 | 0.2905 | 0.0477 | 0.0188 | 0.0980 | 0.1260 |
| 1.86 to 2.17 | 0.2574 | 0.0485 | 0.0148 | 0.0825 | 0.1116 |
| 2.17 to 2.49 | 0.2769 | 0.0333 | 0.0073 | 0.1348 | 0.1015 |
| 2.49 to 2.80 | 0.3495 | 0.0390 | 0.0082 | 0.1663 | 0.1360 |
| 2.80 to 3.11 | 0.5026 | 0.0516 | 0.0097 | 0.2185 | 0.2229 |
| 3.11 to 3.42 | 0.1704 | 0.0551 | 0.0131 | 0.0475 | 0.0547 |
| 3.42 to 3.73 | 0.0754 | 0.0341 | 0.0091 | 0.0170 | 0.0152 |
| 3.73 to 4.04 | 0.0747 | 0.0465 | 0.0181 | 0.0056 | 0.0045 |
| 4.04 to 4.35 | 0.0550 | 0.0302 | 0.0223 | 0.0020 | 0.0006 |
| 4.35 to 4.66 | 0.0454 | 0.0242 | 0.0093 | 0.0117 | 0.0003 |
| 4.66 to 4.97 | 0.0310 | 0.0141 | 0.0088 | 0.0076 | 0.0004 |
| 4.97 to 5.28 | 0.0231 | 0.0056 | 0.0170 | 0.0005 | 0.0001 |
| 5.28 to 5.59 | 0.0133 | 0.0036 | 0.0095 | 0.0002 | 0.0000 |
| 5.59 to 5.90 | 0.0278 | 0.0053 | 0.0223 | 0.0002 | 0.0001 |
| 5.90 to 6.21 | 0.0243 | 0.0053 | 0.0188 | 0.0002 | 0.0000 |
| 6.21 to 6.52 | 0.0087 | 0.0021 | 0.0065 | 0.0001 | 0.0000 |
| 6.52 to 6.83 | 0.0058 | 0.0030 | 0.0028 | 0.0000 | 0.0000 |
| 6.83 to 7.15 | 0.0359 | 0.0242 | 0.0116 | 0.0000 | 0.0000 |
| 7.15 to 7.46 | 0.0266 | 0.0167 | 0.0099 | 0.0000 | 0.0000 |
| 7.46 to 7.77 | 0.0266 | 0.0160 | 0.0106 | 0.0000 | 0.0000 |
| 7.77 to 8.08 | 0.0098 | 0.0060 | 0.0038 | 0.0000 | 0.0000 |
| 8.08 to 8.39 | 0.0422 | 0.0266 | 0.0156 | 0.0000 | 0.0000 |
| 8.39 to 8.70 | 0.0127 | 0.0080 | 0.0047 | 0.0000 | 0.0000 |
| 9.01 to 9.32 | 0.0556 | 0.0358 | 0.0198 | 0.0000 | 0.0000 |

#### Heat capacity and entropy

With x = hν/kT, a mode adds k·x²eˣ/(eˣ − 1)² to the heat capacity, k[x/(eˣ − 1) − ln(1 − e⁻ˣ)] to the entropy, and hν/2 + kT ln(1 − e⁻ˣ) to the free energy. These are averaged over the mesh, and given per atom. The mean square frequency is 11.57 THz², which corresponds to a Debye temperature of (h/k)·√(5⟨ν²⟩/3) = 211 K.

| T (K) | Free energy (meV) | Energy (meV) | Entropy (k) | Cv (k) | Cv (J/(g K)) |
| --- | --- | --- | --- | --- | --- |
| 0 | 17.96 | 17.96 | 0.0000 | 0.0000 | 0.0000 |
| 30 | 17.54 | 18.92 | 0.5325 | 1.0391 | 0.1107 |
| 40 | 16.93 | 20.00 | 0.8923 | 1.4642 | 0.1560 |
| 50 | 16.00 | 21.41 | 1.2549 | 1.7815 | 0.1899 |
| 75 | 12.39 | 25.82 | 2.0795 | 2.2614 | 0.2410 |
| 100 | 7.14 | 30.99 | 2.7678 | 2.5115 | 0.2676 |
| 125 | 0.54 | 36.57 | 3.3451 | 2.6566 | 0.2831 |
| 150 | −7.21 | 42.40 | 3.8381 | 2.7472 | 0.2928 |
| 200 | −25.56 | 54.48 | 4.6441 | 2.8483 | 0.3035 |
| 250 | −47.00 | 66.88 | 5.2858 | 2.8997 | 0.3090 |
| 300 | −70.95 | 79.44 | 5.8172 | 2.9290 | 0.3121 |
| 350 | −97.01 | 92.10 | 6.2702 | 2.9472 | 0.3141 |
| 400 | −124.90 | 104.83 | 6.6646 | 2.9592 | 0.3154 |
| 450 | −154.38 | 117.60 | 7.0137 | 2.9676 | 0.3163 |
| 500 | −185.29 | 130.40 | 7.3267 | 2.9736 | 0.3169 |
| 600 | −250.83 | 156.06 | 7.8696 | 2.9816 | 0.3177 |
| 700 | −320.68 | 181.77 | 8.3296 | 2.9864 | 0.3183 |
| 800 | −394.21 | 207.52 | 8.7286 | 2.9895 | 0.3186 |
| 900 | −470.98 | 233.29 | 9.0808 | 2.9917 | 0.3188 |
| 1000 | −550.61 | 259.08 | 9.3961 | 2.9932 | 0.3190 |

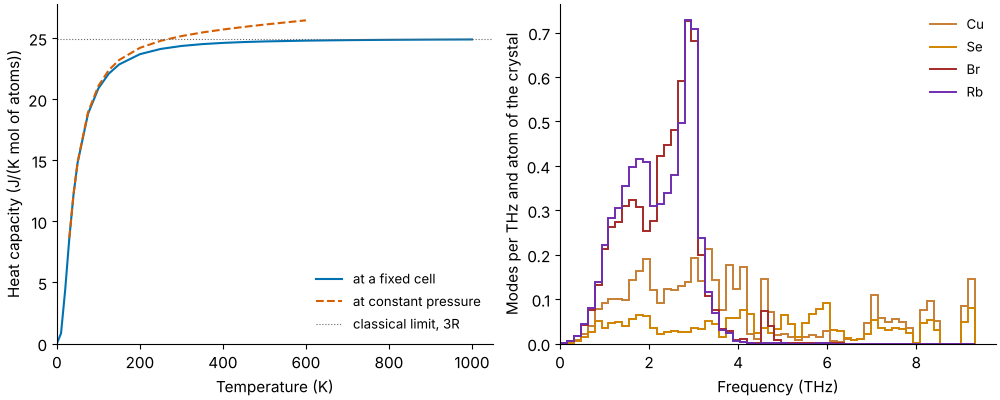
The lattice's heat capacity in S3 (left), and the density of the phonons from which it comes, divided among the elements by their shares of each mode's kinetic energy (right). The curve at constant pressure ends before the strain from warming passes 1.7% in the mean or 3% in one direction.

#### Stiffness

The cell was strained by ±0.6% in each of the six Voigt directions, with shears as engineering strains, and its atoms were relaxed each time. x, y and z are the Cartesian axes in which the conventional cell's unit vectors are a = (−1.000, 0.000, 0.000), b = (0.000, 1.000, 0.000), c = (0.069, −0.073, −0.995). Stresses are in GPa, and positive in tension.

| Strain | xx | yy | zz | yz | xz | xy | Energy (meV/atom) | Largest shift (Å) |
| --- | --- | --- | --- | --- | --- | --- | --- | --- |
| +xx | 0.172 | 0.045 | 0.103 | −0.002 | 0.000 | 0.000 | 0.106 | 0.014 |
| −xx | −0.179 | −0.047 | −0.109 | 0.002 | 0.000 | 0.000 | 0.109 | 0.013 |
| +yy | 0.046 | 0.247 | 0.031 | 0.000 | 0.000 | 0.000 | 0.155 | 0.012 |
| −yy | −0.047 | −0.267 | −0.032 | 0.000 | 0.000 | 0.000 | 0.164 | 0.012 |
| +zz | 0.103 | 0.032 | 0.169 | 0.001 | 0.000 | 0.000 | 0.106 | 0.017 |
| −zz | −0.109 | −0.032 | −0.175 | −0.001 | 0.000 | 0.000 | 0.107 | 0.017 |
| +yz | −0.002 | 0.000 | 0.001 | 0.029 | 0.000 | 0.000 | 0.018 | 0.017 |
| −yz | 0.002 | 0.000 | 0.000 | −0.029 | 0.000 | 0.000 | 0.018 | 0.017 |
| +xz | −0.001 | 0.000 | −0.002 | 0.000 | 0.092 | 0.005 | 0.057 | 0.015 |
| −xz | −0.001 | 0.000 | −0.002 | 0.000 | −0.093 | −0.005 | 0.057 | 0.015 |
| +xy | 0.000 | −0.001 | 0.000 | 0.000 | 0.005 | 0.036 | 0.024 | 0.011 |
| −xy | 0.000 | −0.001 | 0.000 | 0.000 | −0.005 | −0.036 | 0.024 | 0.011 |

Each column of the stiffness is the difference between two such stresses over 0.012. So C₁₁ = (0.172 − (−0.179))/0.012 = 29.2 GPa. Making the matrix symmetric and giving it the relaxed structure's symmetry changes no entry by more than 0.1 GPa.

| C (GPa) | xx | yy | zz | yz | xz | xy |
| --- | --- | --- | --- | --- | --- | --- |
| xx | 29.2 | 7.7 | 17.7 | −0.3 | 0.0 | 0.0 |
| yy | 7.7 | 42.8 | 5.3 | 0.1 | 0.0 | 0.0 |
| zz | 17.7 | 5.3 | 28.7 | 0.1 | 0.0 | 0.0 |
| yz | −0.3 | 0.1 | 0.1 | 4.8 | 0.0 | 0.0 |
| xz | 0.0 | 0.0 | 0.0 | 0.0 | 15.4 | 0.9 |
| xy | 0.0 | 0.0 | 0.0 | 0.0 | 0.9 | 6.1 |

Its least eigenvalue is 4.8 GPa, so it resists every strain. Its inverse is the compliance S, and one over the sum of S's upper left nine entries is the static bulk modulus under even pressure, 18.0 GPa.

#### Grüneisen parameters

The force constants were calculated again in each of the twelve strained cells. A mode with eigenvector e and angular frequency ω then has γᵢ = −⟨e|∂D/∂εᵢ|e⟩/(2ω²) = −∂ln ω/∂εᵢ, where D is the dynamical matrix, and its volume parameter is the mean of γ along x, y and z. The optical modes at Γ are these. Modes within 0.005 THz share their mean. No separate long-range electric term is added to the phonons, so the splitting of longitudinal from transverse optical modes is missing at Γ and rough near it.

| Mode | THz | Mostly | γ xx | γ yy | γ zz | γ volume |
| --- | --- | --- | --- | --- | --- | --- |
| 4 | 0.28 | Rb 33% | −0.72 | −0.04 | −3.19 | −1.32 |
| 5 | 0.37 | Rb 51% | −0.50 | −0.10 | −2.54 | −1.05 |
| 6 | 0.50 | Cu 35% | 3.17 | 0.71 | 3.61 | 2.49 |
| 7 | 0.56 | Br 45% | 1.07 | −0.97 | 2.76 | 0.95 |
| 8 | 0.62 | Rb 44% | 0.03 | −0.19 | −1.09 | −0.42 |
| 9 | 0.69 | Rb 32% | 2.98 | −0.35 | 3.37 | 2.00 |
| 10 | 0.71 | Rb 49% | −0.03 | 0.07 | −1.51 | −0.49 |
| 11 | 0.81 | Cu 44% | −3.46 | −3.96 | −0.53 | −2.65 |
| 12 | 0.84 | Rb 50% | 3.02 | 0.33 | 3.10 | 2.15 |
| 13 | 0.97 | Rb 47% | 3.20 | 0.40 | 3.67 | 2.42 |
| 14 | 1.01 | Br 48% | −0.05 | −0.44 | −0.92 | −0.47 |
| 15 | 1.04 | Rb 47% | −1.85 | −3.28 | 0.97 | −1.39 |
| 16 | 1.05 | Rb 49% | −0.42 | −2.04 | −1.80 | −1.42 |
| 17 | 1.05 | Rb 36% | −0.42 | −2.04 | −1.80 | −1.42 |
| 18 | 1.08 | Rb 40% | −0.27 | −1.34 | 1.41 | −0.06 |
| 19 | 1.21 | Rb 59% | 2.48 | −0.24 | 3.80 | 2.01 |
| 20 | 1.26 | Br 45% | 0.40 | −0.96 | 1.85 | 0.43 |
| 21 | 1.29 | Rb 33% | −0.53 | 0.40 | −0.82 | −0.32 |
| 22 | 1.32 | Rb 49% | 1.57 | −1.55 | 0.84 | 0.28 |
| 23 | 1.36 | Rb 46% | 0.17 | −0.63 | 0.48 | 0.01 |
| 24 | 1.40 | Rb 47% | 0.47 | −0.84 | 1.47 | 0.37 |
| 25 | 1.42 | Rb 43% | 2.01 | −0.58 | 1.80 | 1.08 |
| 26 | 1.49 | Rb 53% | 2.02 | −0.27 | 2.63 | 1.46 |
| 27 | 1.56 | Rb 47% | −0.38 | −0.11 | −0.25 | −0.25 |
| 28 | 1.59 | Rb 47% | 0.99 | −0.07 | 1.56 | 0.83 |
| 29 | 1.64 | Rb 51% | 2.69 | 0.07 | 2.90 | 1.88 |
| 30 | 1.65 | Rb 44% | −0.45 | −0.68 | 0.49 | −0.21 |
| 31 | 1.66 | Cu 64% | 1.02 | −0.57 | 0.94 | 0.46 |
| 32 | 1.71 | Rb 61% | 1.70 | −0.71 | 1.96 | 0.99 |
| 33 | 1.71 | Rb 47% | 1.70 | −0.71 | 1.96 | 0.99 |
| 34 | 1.75 | Rb 50% | −0.02 | −0.20 | 0.15 | −0.02 |
| 35 | 1.77 | Cu 29% | −0.39 | −0.40 | 0.87 | 0.03 |
| 36 | 1.80 | Br 45% | −0.81 | −0.16 | −0.50 | −0.49 |
| 37 | 1.86 | Rb 45% | 2.20 | 0.19 | 2.95 | 1.78 |
| 38 | 1.91 | Cu 59% | 2.32 | 0.31 | 1.65 | 1.43 |
| 39 | 1.95 | Cu 50% | 0.89 | 0.51 | 1.57 | 0.99 |
| 40 | 1.96 | Rb 55% | 2.57 | 0.20 | 2.87 | 1.88 |
| 41 | 2.01 | Br 46% | 2.32 | −0.05 | 2.27 | 1.51 |
| 42 | 2.02 | Cu 69% | 1.19 | 0.47 | 0.82 | 0.83 |
| 43 | 2.12 | Rb 50% | 2.28 | −0.59 | 2.76 | 1.49 |
| 44 | 2.22 | Br 73% | 2.62 | −0.09 | 3.57 | 2.03 |
| 45 | 2.26 | Br 50% | 2.54 | 0.18 | 3.13 | 1.95 |
| 46 | 2.27 | Br 78% | 2.91 | −0.38 | 4.17 | 2.23 |
| 47 | 2.32 | Br 37% | 2.22 | 0.05 | 1.95 | 1.41 |
| 48 | 2.40 | Br 58% | 3.24 | −0.04 | 4.56 | 2.59 |
| 49 | 2.41 | Br 57% | 3.04 | −0.40 | 4.31 | 2.32 |
| 50 | 2.45 | Cu 71% | 2.21 | 0.90 | 0.78 | 1.29 |
| 51 | 2.47 | Rb 38% | 3.00 | 0.36 | 1.42 | 1.59 |
| 52 | 2.56 | Br 53% | 3.33 | −0.05 | 3.97 | 2.42 |
| 53 | 2.57 | Rb 65% | 2.96 | 0.18 | 3.47 | 2.20 |
| 54 | 2.58 | Br 54% | 3.44 | −0.05 | 4.51 | 2.63 |
| 55 | 2.67 | Br 51% | 2.58 | −0.57 | 3.45 | 1.82 |
| 56 | 2.70 | Rb 45% | 3.11 | 0.14 | 3.59 | 2.28 |
| 57 | 2.72 | Br 52% | 2.46 | −0.30 | 2.96 | 1.70 |
| 58 | 2.72 | Rb 51% | 3.32 | 0.04 | 3.84 | 2.40 |
| 59 | 2.80 | Cu 27% | 2.66 | 0.17 | 3.30 | 2.04 |
| 60 | 2.80 | Br 51% | 2.66 | 0.17 | 3.30 | 2.04 |
| 61 | 2.82 | Rb 36% | 2.36 | 0.38 | 3.24 | 1.99 |
| 62 | 2.84 | Br 48% | 3.53 | 0.25 | 3.37 | 2.38 |
| 63 | 2.88 | Rb 46% | 3.13 | 0.24 | 3.75 | 2.38 |
| 64 | 2.88 | Br 50% | 3.97 | 0.29 | 3.61 | 2.62 |
| 65 | 2.90 | Rb 41% | 2.65 | 0.59 | 3.32 | 2.18 |
| 66 | 2.95 | Br 48% | 3.05 | 0.35 | 2.67 | 2.02 |
| 67 | 2.95 | Br 40% | 3.05 | 0.35 | 2.67 | 2.02 |
| 68 | 2.97 | Br 51% | −0.09 | 6.90 | −0.04 | 2.26 |
| 69 | 2.99 | Br 51% | −0.26 | 7.51 | −0.42 | 2.28 |
| 70 | 2.99 | Br 51% | −0.42 | 7.69 | −0.47 | 2.27 |
| 71 | 3.01 | Br 49% | 0.11 | 6.74 | 0.06 | 2.30 |
| 72 | 3.02 | Br 50% | 0.11 | 6.74 | 0.06 | 2.30 |
| 73 | 3.03 | Rb 51% | 1.66 | 2.87 | 2.04 | 2.19 |
| 74 | 3.05 | Br 49% | 0.29 | 6.50 | 0.18 | 2.32 |
| 75 | 3.05 | Br 47% | 0.29 | 6.50 | 0.18 | 2.32 |
| 76 | 3.07 | Cu 63% | 3.16 | 2.10 | 0.57 | 1.94 |
| 77 | 3.08 | Rb 49% | 0.56 | 6.08 | 0.61 | 2.41 |
| 78 | 3.09 | Rb 47% | 0.27 | 6.84 | 0.18 | 2.43 |
| 79 | 3.10 | Br 36% | 1.88 | 1.77 | 2.06 | 1.90 |
| 80 | 3.11 | Rb 48% | 0.15 | 7.09 | 0.08 | 2.44 |
| 81 | 3.12 | Rb 49% | 0.17 | 7.00 | 0.19 | 2.45 |
| 82 | 3.13 | Br 48% | 0.40 | 6.21 | 0.45 | 2.35 |
| 83 | 3.14 | Cu 44% | 0.66 | 2.58 | 0.42 | 1.22 |
| 84 | 3.23 | Rb 44% | 1.92 | −0.38 | 1.90 | 1.15 |
| 85 | 3.35 | Se 40% | 0.50 | 0.67 | 0.97 | 0.71 |
| 86 | 3.39 | Cu 79% | 2.83 | 2.19 | 0.34 | 1.79 |
| 87 | 3.45 | Rb 39% | 2.10 | 0.67 | 1.63 | 1.46 |
| 88 | 3.65 | Br 47% | 2.32 | −0.36 | 1.93 | 1.30 |
| 89 | 3.77 | Cu 51% | 2.23 | 0.86 | 0.88 | 1.32 |
| 90 | 3.86 | Cu 34% | 2.21 | 0.23 | 1.41 | 1.29 |
| 91 | 3.87 | Cu 77% | 2.53 | 0.20 | 0.22 | 0.99 |
| 92 | 4.16 | Cu 83% | 3.47 | 0.82 | 0.23 | 1.51 |
| 93 | 4.17 | Cu 79% | 3.37 | 1.08 | 0.29 | 1.58 |
| 94 | 4.26 | Se 79% | −0.45 | 0.54 | 0.20 | 0.09 |
| 95 | 4.82 | Cu 54% | 1.94 | −0.40 | 1.97 | 1.17 |
| 96 | 4.97 | Cu 48% | 1.79 | −0.45 | 2.08 | 1.14 |
| 97 | 5.25 | Se 74% | 0.12 | 0.46 | 0.20 | 0.26 |
| 98 | 5.49 | Se 77% | 0.26 | 0.27 | 0.43 | 0.32 |
| 99 | 5.96 | Se 87% | 0.82 | 0.95 | 0.21 | 0.66 |
| 100 | 6.07 | Cu 84% | 0.15 | 0.61 | 0.24 | 0.34 |
| 101 | 6.31 | Se 93% | 0.24 | −0.04 | 0.38 | 0.20 |
| 102 | 7.09 | Cu 76% | −0.63 | 0.39 | 0.14 | −0.03 |
| 103 | 7.22 | Cu 61% | 0.02 | 0.15 | 0.34 | 0.17 |
| 104 | 7.36 | Cu 57% | −0.02 | 0.63 | 0.24 | 0.28 |
| 105 | 8.30 | Cu 67% | 0.24 | 0.58 | 0.14 | 0.32 |
| 106 | 8.38 | Cu 64% | 0.42 | 0.60 | 0.25 | 0.42 |
| 107 | 9.20 | Cu 64% | 0.20 | −0.23 | 0.34 | 0.10 |
| 108 | 9.31 | Cu 65% | 0.22 | −0.07 | 0.31 | 0.15 |

Over the whole mesh, with the branches numbered by frequency at each wave vector:

| Branch | Range (THz) | Mean γ | Its standard deviation | Heat capacity at 300 K (k) | Mostly |
| --- | --- | --- | --- | --- | --- |
| 1 | 0.09 to 0.90 | −0.54 | 0.50 | 0.994 | Cu 32% |
| 2 | 0.19 to 1.10 | −0.33 | 0.71 | 0.999 | Rb 30% |
| 3 | 0.29 to 1.13 | −0.27 | 0.88 | 0.998 | Rb 36% |
| 4 | 0.30 to 1.26 | 0.01 | 0.82 | 0.998 | Rb 37% |
| 5 | 0.37 to 1.33 | 0.07 | 0.88 | 0.998 | Rb 41% |
| 6 | 0.46 to 1.40 | 0.16 | 0.79 | 0.998 | Rb 42% |
| 7 | 0.56 to 1.44 | 0.22 | 0.78 | 0.998 | Rb 41% |
| 8 | 0.62 to 1.46 | 0.19 | 0.60 | 0.997 | Rb 42% |
| 9 | 0.68 to 1.47 | 0.27 | 0.69 | 0.997 | Rb 43% |
| 10 | 0.75 to 1.51 | 0.31 | 0.65 | 0.997 | Rb 43% |
| 11 | 0.83 to 1.53 | 0.42 | 0.66 | 0.997 | Rb 44% |
| 12 | 0.86 to 1.56 | 0.42 | 0.61 | 0.997 | Rb 44% |
| 13 | 0.96 to 1.58 | 0.35 | 0.66 | 0.996 | Rb 42% |
| 14 | 1.02 to 1.63 | 0.46 | 0.67 | 0.996 | Rb 43% |
| 15 | 1.04 to 1.63 | 0.51 | 0.61 | 0.996 | Rb 42% |
| 16 | 1.05 to 1.67 | 0.57 | 0.63 | 0.996 | Rb 42% |
| 17 | 1.11 to 1.68 | 0.62 | 0.61 | 0.996 | Rb 41% |
| 18 | 1.13 to 1.71 | 0.65 | 0.70 | 0.995 | Rb 43% |
| 19 | 1.18 to 1.73 | 0.74 | 0.65 | 0.995 | Rb 42% |
| 20 | 1.22 to 1.75 | 0.80 | 0.62 | 0.995 | Rb 43% |
| 21 | 1.26 to 1.78 | 0.77 | 0.65 | 0.995 | Rb 43% |
| 22 | 1.34 to 1.80 | 0.84 | 0.58 | 0.995 | Rb 44% |
| 23 | 1.38 to 1.83 | 0.97 | 0.61 | 0.994 | Rb 45% |
| 24 | 1.39 to 1.87 | 0.98 | 0.55 | 0.994 | Rb 45% |
| 25 | 1.43 to 1.89 | 0.93 | 0.68 | 0.994 | Rb 46% |
| 26 | 1.47 to 1.93 | 1.02 | 0.69 | 0.994 | Rb 47% |
| 27 | 1.55 to 1.95 | 0.96 | 0.73 | 0.994 | Rb 47% |
| 28 | 1.56 to 1.98 | 0.98 | 0.68 | 0.993 | Rb 48% |
| 29 | 1.62 to 2.01 | 1.10 | 0.59 | 0.993 | Rb 46% |
| 30 | 1.64 to 2.04 | 1.08 | 0.60 | 0.993 | Rb 48% |
| 31 | 1.68 to 2.08 | 1.18 | 0.58 | 0.993 | Rb 51% |
| 32 | 1.70 to 2.09 | 1.20 | 0.56 | 0.992 | Rb 50% |
| 33 | 1.74 to 2.15 | 1.24 | 0.50 | 0.992 | Rb 45% |
| 34 | 1.77 to 2.21 | 1.18 | 0.55 | 0.992 | Rb 41% |
| 35 | 1.79 to 2.24 | 1.27 | 0.57 | 0.992 | Rb 39% |
| 36 | 1.81 to 2.26 | 1.23 | 0.58 | 0.991 | Rb 39% |
| 37 | 1.85 to 2.26 | 1.25 | 0.51 | 0.991 | Br 37% |
| 38 | 1.90 to 2.27 | 1.39 | 0.39 | 0.991 | Br 42% |
| 39 | 1.93 to 2.28 | 1.45 | 0.41 | 0.991 | Br 44% |
| 40 | 1.95 to 2.29 | 1.56 | 0.35 | 0.990 | Br 45% |
| 41 | 2.00 to 2.30 | 1.54 | 0.37 | 0.990 | Br 44% |
| 42 | 2.02 to 2.32 | 1.61 | 0.34 | 0.990 | Br 45% |
| 43 | 2.11 to 2.34 | 1.75 | 0.26 | 0.989 | Br 47% |
| 44 | 2.17 to 2.36 | 1.78 | 0.27 | 0.989 | Br 43% |
| 45 | 2.24 to 2.38 | 1.94 | 0.23 | 0.989 | Br 50% |
| 46 | 2.29 to 2.41 | 1.93 | 0.22 | 0.988 | Br 45% |
| 47 | 2.32 to 2.45 | 1.90 | 0.24 | 0.988 | Br 47% |
| 48 | 2.37 to 2.47 | 2.04 | 0.19 | 0.988 | Br 50% |
| 49 | 2.40 to 2.51 | 2.03 | 0.19 | 0.987 | Br 48% |
| 50 | 2.43 to 2.58 | 2.00 | 0.23 | 0.987 | Br 44% |
| 51 | 2.44 to 2.61 | 2.05 | 0.22 | 0.987 | Br 45% |
| 52 | 2.46 to 2.68 | 2.08 | 0.24 | 0.986 | Br 45% |
| 53 | 2.47 to 2.70 | 2.12 | 0.20 | 0.986 | Br 48% |
| 54 | 2.49 to 2.74 | 2.07 | 0.18 | 0.986 | Br 45% |
| 55 | 2.51 to 2.75 | 2.09 | 0.20 | 0.985 | Br 48% |
| 56 | 2.53 to 2.79 | 2.07 | 0.20 | 0.985 | Br 46% |
| 57 | 2.55 to 2.80 | 2.11 | 0.20 | 0.985 | Br 46% |
| 58 | 2.56 to 2.80 | 2.19 | 0.18 | 0.985 | Br 48% |
| 59 | 2.59 to 2.82 | 2.17 | 0.19 | 0.984 | Br 48% |
| 60 | 2.61 to 2.85 | 2.16 | 0.23 | 0.984 | Br 49% |
| 61 | 2.62 to 2.88 | 2.20 | 0.22 | 0.984 | Br 49% |
| 62 | 2.64 to 2.89 | 2.21 | 0.22 | 0.984 | Br 49% |
| 63 | 2.65 to 2.89 | 2.20 | 0.22 | 0.983 | Br 48% |
| 64 | 2.67 to 2.92 | 2.21 | 0.24 | 0.983 | Br 49% |
| 65 | 2.70 to 2.94 | 2.20 | 0.27 | 0.983 | Br 45% |
| 66 | 2.71 to 2.96 | 2.18 | 0.23 | 0.983 | Br 48% |
| 67 | 2.72 to 2.97 | 2.21 | 0.23 | 0.983 | Br 47% |
| 68 | 2.75 to 2.99 | 2.28 | 0.19 | 0.982 | Br 47% |
| 69 | 2.77 to 3.00 | 2.27 | 0.17 | 0.982 | Rb 46% |
| 70 | 2.79 to 3.02 | 2.28 | 0.16 | 0.982 | Rb 46% |
| 71 | 2.81 to 3.03 | 2.25 | 0.19 | 0.982 | Rb 47% |
| 72 | 2.83 to 3.04 | 2.19 | 0.20 | 0.982 | Rb 44% |
| 73 | 2.89 to 3.05 | 2.26 | 0.19 | 0.981 | Rb 47% |
| 74 | 2.89 to 3.06 | 2.24 | 0.20 | 0.981 | Rb 46% |
| 75 | 2.92 to 3.08 | 2.21 | 0.21 | 0.981 | Rb 46% |
| 76 | 2.92 to 3.08 | 2.17 | 0.24 | 0.981 | Rb 45% |
| 77 | 2.93 to 3.09 | 2.18 | 0.25 | 0.981 | Rb 46% |
| 78 | 2.96 to 3.11 | 2.09 | 0.33 | 0.981 | Rb 44% |
| 79 | 2.97 to 3.12 | 1.96 | 0.36 | 0.980 | Rb 42% |
| 80 | 2.98 to 3.17 | 1.93 | 0.27 | 0.980 | Rb 44% |
| 81 | 2.99 to 3.18 | 1.88 | 0.28 | 0.980 | Rb 44% |
| 82 | 3.02 to 3.22 | 1.67 | 0.25 | 0.979 | Rb 40% |
| 83 | 3.10 to 3.28 | 1.52 | 0.24 | 0.979 | Rb 35% |
| 84 | 3.13 to 3.37 | 1.48 | 0.22 | 0.978 | Rb 36% |
| 85 | 3.19 to 3.45 | 1.38 | 0.22 | 0.977 | Cu 39% |
| 86 | 3.23 to 3.52 | 1.40 | 0.18 | 0.976 | Cu 41% |
| 87 | 3.31 to 3.59 | 1.29 | 0.22 | 0.975 | Cu 40% |
| 88 | 3.35 to 3.72 | 1.27 | 0.24 | 0.974 | Cu 35% |
| 89 | 3.49 to 3.80 | 1.34 | 0.17 | 0.973 | Cu 51% |
| 90 | 3.54 to 3.92 | 1.44 | 0.29 | 0.971 | Cu 69% |
| 91 | 3.67 to 3.98 | 1.20 | 0.30 | 0.969 | Cu 68% |
| 92 | 3.74 to 4.15 | 1.33 | 0.37 | 0.967 | Cu 73% |
| 93 | 3.93 to 4.16 | 1.08 | 0.35 | 0.966 | Cu 62% |
| 94 | 4.03 to 4.30 | 0.51 | 0.42 | 0.964 | Se 60% |
| 95 | 4.38 to 4.80 | 0.91 | 0.36 | 0.956 | Cu 49% |
| 96 | 4.59 to 4.96 | 1.22 | 0.03 | 0.955 | Cu 59% |
| 97 | 4.59 to 5.22 | 0.54 | 0.39 | 0.952 | Se 52% |
| 98 | 5.08 to 5.63 | 0.38 | 0.10 | 0.943 | Se 72% |
| 99 | 5.57 to 5.92 | 0.34 | 0.15 | 0.932 | Se 79% |
| 100 | 5.88 to 6.28 | 0.38 | 0.06 | 0.926 | Se 80% |
| 101 | 6.26 to 7.07 | 0.14 | 0.13 | 0.907 | Cu 57% |
| 102 | 6.95 to 7.33 | 0.16 | 0.11 | 0.899 | Cu 61% |
| 103 | 7.14 to 7.65 | 0.13 | 0.09 | 0.892 | Cu 67% |
| 104 | 7.39 to 7.79 | 0.38 | 0.10 | 0.883 | Cu 59% |
| 105 | 8.06 to 8.44 | 0.36 | 0.06 | 0.867 | Cu 64% |
| 106 | 8.23 to 8.50 | 0.36 | 0.08 | 0.864 | Cu 62% |
| 107 | 9.04 to 9.20 | 0.12 | 0.02 | 0.840 | Cu 64% |
| 108 | 9.14 to 9.32 | 0.12 | 0.02 | 0.836 | Cu 65% |

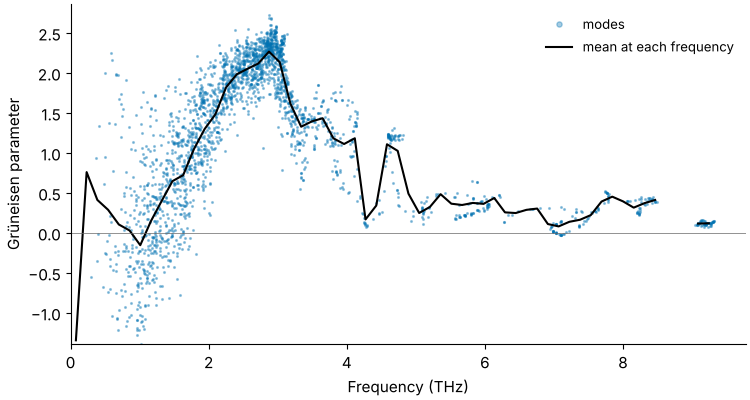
The volume Grüneisen parameters of 2,500 modes of S3 picked at random from the mesh, of which 6 lie outside the plot. A positive one softens as the crystal swells. Modes with a negative one hold 8.7% of the heat capacity at 300 K.

#### Expansion to first order

Warming at a fixed cell builds up a thermal pressure, positive in compression, whose slope with temperature is Σ c·γᵢ/V over the modes, where c is a mode's heat capacity. Letting the cell yield turns that into α = S·Σ c·γ/V. At 300 K, Cv = 2.9290 k per atom and V = 32.741 Å³ per atom, so Cv/V = 1.2351 MPa/K.

| Direction | γ, weighted by heat capacity | Thermal pressure's slope (MPa/K) | α (10⁻⁶/K) |
| --- | --- | --- | --- |
| xx | 1.336 | 1.650 | 30.78 |
| yy | 1.177 | 1.454 | 24.47 |
| zz | 1.283 | 1.585 | 31.79 |
| yz | −0.001 | −0.001 | 0.56 |
| xz | 0.001 | 0.001 | 0.04 |
| xy | 0.001 | 0.001 | 0.24 |

The first three add up to a volume coefficient of 87.0×10⁻⁶/K, and the shears are engineering strains. The tensor's principal values are 24.5, 30.8, 31.8×10⁻⁶/K. Zero-point motion alone swells the static cell by 0.59% in volume. The heat capacity at constant pressure adds T·V·α·C·α, which is 0.0973 k per atom at 300 K.

| T (K) | γ = αBV/Cv | α along a (10⁻⁶/K) | along b | along c | α volume | Volume over the static one (%) | Cp (J/(K mol of atoms)) |
| --- | --- | --- | --- | --- | --- | --- | --- |
| 30 | 1.033 | 7.57 | 6.18 | 11.52 | 25.23 | 0.608 | 8.646 |
| 40 | 1.177 | 12.87 | 10.58 | 17.04 | 40.47 | 0.641 | 12.197 |
| 50 | 1.242 | 17.12 | 13.98 | 20.89 | 51.98 | 0.687 | 14.860 |
| 75 | 1.290 | 23.52 | 18.90 | 26.09 | 68.50 | 0.841 | 18.927 |
| 100 | 1.292 | 26.57 | 21.21 | 28.44 | 76.21 | 1.023 | 21.089 |
| 125 | 1.286 | 28.17 | 22.43 | 29.68 | 80.28 | 1.219 | 22.375 |
| 150 | 1.281 | 29.09 | 23.15 | 30.42 | 82.66 | 1.423 | 23.206 |
| 200 | 1.273 | 30.06 | 23.90 | 31.19 | 85.16 | 1.843 | 24.198 |
| 250 | 1.268 | 30.52 | 24.27 | 31.57 | 86.37 | 2.272 | 24.773 |
| 300 | 1.265 | 30.78 | 24.47 | 31.78 | 87.04 | 2.706 | 25.162 |
| 350 | 1.263 | 30.93 | 24.60 | 31.91 | 87.45 | 3.142 | 25.457 |
| 400 | 1.262 | 31.03 | 24.68 | 32.00 | 87.72 | 3.580 | 25.700 |
| 450 | 1.261 | 31.10 | 24.73 | 32.06 | 87.91 | 4.019 | 25.911 |
| 500 | 1.260 | 31.15 | 24.77 | 32.10 | 88.04 | 4.459 | 26.103 |
| 600 | 1.260 | 31.22 | 24.83 | 32.16 | 88.21 | 5.341 | 26.452 |

Under 30 K the mesh is too coarse for the few modes that count. By 700 K the strain from warming has passed 1.7% in the mean or 3% in one direction, and a theory of first order gives no value.

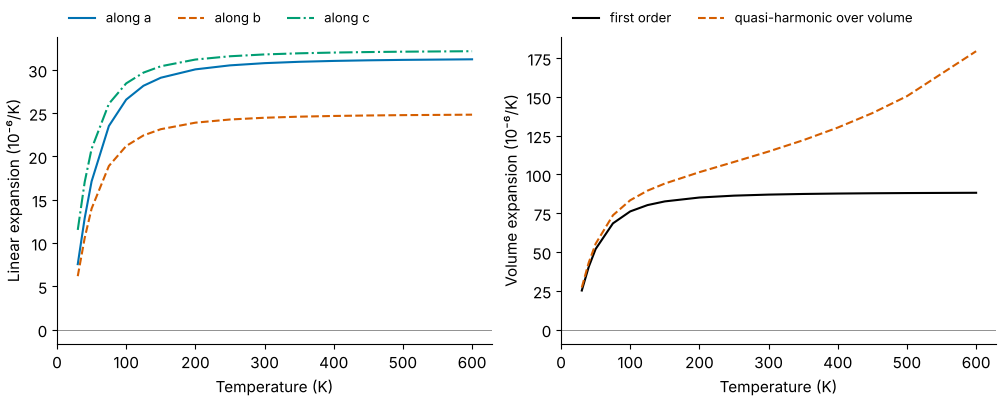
The coefficients of thermal expansion of S3, along the conventional cell's axes to first order (left) and of its volume (right). The first-order curves end before the strain from warming passes 1.7% in the mean or 3% in one direction. The quasi-harmonic curve ends where its least free energy leaves the volumes in the fit, or at 1,000 K.

#### The quasi-harmonic approximation over volume

At each of these volumes the cell's shape and the atoms were relaxed in the static potential, and the phonons were calculated again. Energies are in meV per atom, the static one being measured from the static minimum.

| Change (%) | Volume (Å³/atom) | Static energy | Static pressure (GPa) | Lowest mode (THz) | Mean (THz) | Phonons' free energy at 0 K | 300 K | 600 K | 900 K | In the fit |
| --- | --- | --- | --- | --- | --- | --- | --- | --- | --- | --- |
| −3.5 | 31.595 | 2.43 | 0.705 | 0.08 | 3.021 | 18.74 | −67.57 | −244.17 | −461.02 | yes |
| −2.0 | 32.086 | 0.77 | 0.383 | 0.09 | 2.966 | 18.40 | −69.01 | −247.00 | −465.25 | yes |
| −1.0 | 32.414 | 0.19 | 0.185 | 0.09 | 2.930 | 18.18 | −69.97 | −248.91 | −468.10 | yes |
| 0.0 | 32.741 | 0.00 | 0.000 | 0.09 | 2.895 | 17.96 | −70.95 | −250.83 | −470.98 | yes |
| 1.0 | 33.069 | 0.18 | −0.173 | 0.09 | 2.861 | 17.75 | −71.95 | −252.80 | −473.92 | yes |
| 2.0 | 33.396 | 0.70 | −0.335 | 0.09 | 2.828 | 17.54 | −72.95 | −254.79 | −476.90 | yes |
| 3.5 | 33.887 | 2.08 | −0.557 | 0.10 | 2.778 | 17.24 | −74.50 | −257.85 | −481.49 | yes |
| 5.0 | 34.378 | 4.09 | −0.756 | 0.10 | 2.732 | 16.95 | −76.04 | −260.90 | −486.06 | yes |
| 7.0 | 35.033 | 7.67 | −0.987 | 0.09 | 2.672 | 16.57 | −78.16 | −265.11 | −492.36 | yes |
| 9.5 | 35.852 | 13.34 | −1.223 | 0.09 | 2.602 | 16.14 | −80.89 | −270.52 | −500.46 | yes |

The static energy is fitted by a third-order Birch–Murnaghan curve, which gives the calculated pressures within 0.01 GPa, and the phonons' free energy by a parabola, which misses it at 300 K by at most 0.015 meV per atom. Their sum F is least at the equilibrium volume. There B = V·∂²F/∂V², α = (∂s/∂V)/B with s the entropy, and Cp = Cv + T·V·B·α².

| T (K) | Volume (Å³/atom) | B (GPa) | α volume (10⁻⁶/K) | The same to first order | Cp (J/(K mol of atoms)) |
| --- | --- | --- | --- | --- | --- |
| 0 | 32.9318 | 17.5 | 0.0 | 0.0 | 0.000 |
| 50 | 32.9669 | 17.3 | 55.4 | 52.0 | 14.985 |
| 75 | 33.0212 | 17.0 | 73.7 | 68.5 | 19.038 |
| 100 | 33.0861 | 16.7 | 83.4 | 76.2 | 21.193 |
| 125 | 33.1585 | 16.4 | 89.6 | 80.3 | 22.484 |
| 150 | 33.2340 | 16.1 | 94.2 | 82.7 | 23.328 |
| 200 | 33.3979 | 15.5 | 101.5 | 85.2 | 24.368 |
| 250 | 33.5735 | 14.8 | 108.1 | 86.4 | 25.022 |
| 300 | 33.7607 | 14.2 | 114.8 | 87.0 | 25.523 |
| 350 | 33.9608 | 13.5 | 122.1 | 87.5 | 25.970 |
| 400 | 34.1757 | 12.8 | 130.2 | 87.7 | 26.413 |
| 450 | 34.4066 | 12.0 | 139.6 | 87.9 | 26.884 |
| 500 | 34.6567 | 11.3 | 150.5 | 88.0 | 27.414 |
| 600 | 35.2302 | 9.7 | 179.5 | 88.2 | 28.782 |

By 700 K the least free energy has left the volumes in the fit, and no value is given.

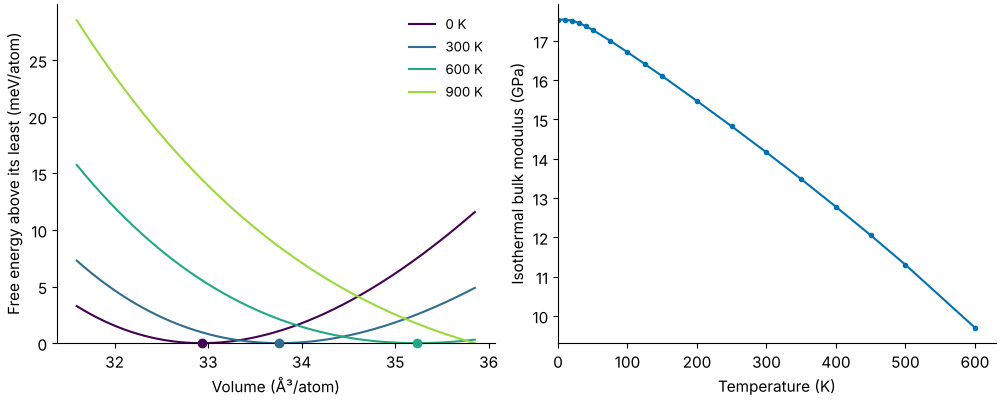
The fitted quasi-harmonic free energy of S3 against volume, each curve measured from its own lowest value, with a dot on each minimum that lies inside the range (left). The bulk modulus is the curvature at the minimum (right).

#### Error bars

The first-order calculation was repeated with a supercell of 720 atoms, a mesh of 12×8×2 and strains of ±1.0%. Its lowest mode is 0.14 THz. At 300 K the two runs give the following.

| Run | α along a (10⁻⁶/K) | along b | along c | α volume | γ = αBV/Cv | Static B (GPa) | Cp (J/(K mol of atoms)) | Entropy (J/(K mol of atoms)) |
| --- | --- | --- | --- | --- | --- | --- | --- | --- |
| Main | 30.78 | 24.47 | 31.78 | 87.04 | 1.27 | 17.95 | 25.16 | 48.37 |
| Repeated | 29.45 | 24.46 | 32.59 | 86.40 | 1.26 | 17.94 | 25.15 | 48.39 |

The fit over volume was repeated without an outer volume.

| Fit | B (GPa) | α volume (10⁻⁶/K) |
| --- | --- | --- |
| All volumes | 14.16 | 114.81 |
| Without the smallest | 14.18 | 114.60 |
| Without the largest | 14.24 | 114.14 |

| Value | Source | Arithmetic | Change |
| --- | --- | --- | --- |
| Volume expansion, first order (10⁻⁶/K) | supercell, mesh and strain | 86.40 − 87.04 | −0.64 |
| Volume expansion, first order (10⁻⁶/K) | the two theories | 114.81 − 87.04 | 27.77 |
| Volume expansion, quasi-harmonic over volume (10⁻⁶/K) | the two theories | 87.04 − 114.81 | −27.77 |
| Volume expansion, quasi-harmonic over volume (10⁻⁶/K) | the fit's range | 114.14 − 114.81 | −0.67 |
| Grüneisen parameter, αBV/Cv | supercell, mesh and strain | 1.26 − 1.27 | −0.01 |
| Grüneisen parameter, αBV/Cv | the two theories | 27.77 × 0.0145, which is BV/Cv in 10⁶ K | 0.40 |
| Cp (J/(K mol of atoms)) | supercell, mesh and strain | 25.15 − 25.16 | −0.01 |
| Cp (J/(K mol of atoms)) | the expansion's bar | 2 × 27.78/87.04 × 0.81, which is Cp − Cv | 0.52 |
| Vibrational entropy (J/(K mol of atoms)) | supercell, mesh and strain | 48.39 − 48.37 | 0.02 |
| Static bulk modulus (GPa) | supercell, mesh and strain | 17.94 − 17.95 | −0.01 |
| Bulk modulus, quasi-harmonic over volume (GPa) | the fit's range | 14.24 − 14.16 | 0.08 |

A value's bar is the root of the sum of the squares of its changes, and at least one in the last place that is printed.

### The polymorph's values

| At 300 K | Value | Error bar | The bar covers |
| --- | --- | --- | --- |
| Volume expansion, first order (10⁻⁶/K) | 87.0 | ±27.8 | supercell, mesh and strain; the two theories |
| Volume expansion, quasi-harmonic over volume (10⁻⁶/K) | 114.8 | ±27.8 | the two theories; the fit's range |
| Grüneisen parameter, αBV/Cv | 1.27 | ±0.40 | supercell, mesh and strain; the two theories |
| Cp (J/(K mol of atoms)) | 25.16 | ±0.52 | supercell, mesh and strain; the expansion's bar |
| Vibrational entropy (J/(K mol of atoms)) | 48.37 | ±0.02 | supercell, mesh and strain |
| Static bulk modulus (GPa) | 18.0 | ±0.1 | supercell, mesh and strain |
| Bulk modulus, quasi-harmonic over volume (GPa) | 14.2 | ±0.1 | the fit's range |
| Cp (J/(g K)) | 0.323 | ±0.007 | supercell, mesh and strain; the expansion's bar |
| Debye temperature of the hot limit, from the mean square frequency (K) | 211 | not calculated | nothing |

The linear expansion of S3 at 300 K, to first order and in 10⁻⁶/K, is:

| Run | Along a | Along b | Along c | Least principal value | Middle | Greatest |
| --- | --- | --- | --- | --- | --- | --- |
| Main | 30.8 | 24.5 | 31.8 | 24.5 | 30.8 | 31.8 |
| Repeated with other settings | 29.5 | 24.5 | 32.6 | 24.3 | 29.5 | 32.6 |

As a test, six supercells were drawn from the harmonic phonons' own distribution of displacements, with zero-point motion. This is the rms force that the harmonic constants miss in them, as a share of the whole, at the first of 100, 300 and 600 K where it passes 40%. The test's supercell is smaller than the phonons', and has harmonic constants of its own. A large share need not shift an element's mean frequency much.

| T (K) | All atoms of S3 | Cu | Se | Br | Rb |
| --- | --- | --- | --- | --- | --- |
| 600 | 56% | 65% | 46% | 51% | 51% |

No bar covers anharmonicity beyond the quasi-harmonic level or the functional's error. In S3 56% of the rms force at 600 K isn't harmonic, so its values at that temperature and above are rough. No separate long-range electric term is added to the phonons, so the splitting of longitudinal from transverse optical modes is missing at Γ and rough near it. Values above room temperature assume that the phase survives.

## Thermal conductivity of the lattice of polymorph S3

The phonons here are calculated in the learned interatomic potential that was used for the structure search.

Phonons carry heat in two ways. Each mode travels as a particle until it is scattered, which gives κ = Σ c·v·v·τ/V from its heat capacity c, group velocity v and lifetime τ. Where branches lie closer together than their widths, heat also passes between them like a wave. That second part, the coherence, comes from the terms of the Green–Kubo formula that join two different branches at one wave vector, each weighted by a Lorentzian of their difference in frequency with the sum of their widths. It is negligible in simple crystals, but its share grows with temperature, and it can dominate in large or soft cells. Both need the modes' widths, and so the cubic part of the energy.

### Polymorph S3

The structure (36 atoms in the primitive cell) is at rest in the potential, and its harmonic constants come from a supercell of 1332 atoms.

#### How anharmonic it is

Six supercells were drawn at each temperature from the harmonic phonons' own distribution of displacements, with zero-point motion and without modes under 0.3 THz. The measure is the rms of the force that the harmonic constants miss, over the rms of the whole force. The test's supercell is smaller than the phonons', and has harmonic constants of its own. Perturbation theory is taken here to be rough where that passes 0.4.

| T (K) | All atoms | Cu | Se | Br | Rb |
| --- | --- | --- | --- | --- | --- |
| 100 | 0.219 | 0.240 | 0.180 | 0.226 | 0.230 |
| 300 | 0.373 | 0.390 | 0.305 | 0.398 | 0.392 |
| 600 | 0.563 | 0.646 | 0.457 | 0.506 | 0.509 |

#### Third-order force constants

Each atom of the primitive cell was moved by ±0.03 Å along each axis, together with each atom within 6.99 Å of it, in a supercell of 288 atoms. That took 57,960 supercells. From the force F on a third atom, Φ = −[F(+,+) − F(+,−) − F(−,+) + F(−,−)]/(4h²), where h is the step. The constants were kept for the 39,798 ordered sets of three atoms, the first in the primitive cell, that all lie within that range of one another. They should not depend on the order of the three, and averaging over the orders changed them by 1.27%. They should also sum to zero over any one atom, since moving the whole crystal costs nothing. The cut-off breaks that rule slightly, and restoring it changed them by 0.52%.

#### Widths

A mode decays into two others, or merges with one, at a rate given by the golden rule, and its width is that rate over 2π. The sum runs over a mesh of 210 wave vectors, of which 106 are distinct, with tetrahedra for the conservation of energy. Natural isotopes add a width that doesn't depend on temperature. Widths here are full widths in THz, and a lifetime is τ = 1/(2π × width). These are the optical modes at Γ. The rule fails for a mode that is wider than its frequency, and overstates the isotopes' width in a flat branch. No separate long-range electric term is added to the phonons, so the splitting of longitudinal from transverse optical modes is missing at Γ and rough near it.

| Mode | THz | Width at 100 K | 300 K | 600 K | From isotopes | Lifetime at 300 K (ps) |
| --- | --- | --- | --- | --- | --- | --- |
| 4 | 0.28 | 0.0007 | 0.0024 | 0.0047 | 0.0000 | 67.6 |
| 5 | 0.37 | 0.0012 | 0.0039 | 0.0078 | 0.0000 | 41.0 |
| 6 | 0.50 | 0.0090 | 0.0291 | 0.0585 | 0.0000 | 5.48 |
| 7 | 0.56 | 0.0101 | 0.0328 | 0.0660 | 0.0000 | 4.86 |
| 8 | 0.62 | 0.0042 | 0.0135 | 0.0272 | 0.0000 | 11.8 |
| 9 | 0.69 | 0.0054 | 0.0179 | 0.0360 | 0.0000 | 8.90 |
| 10 | 0.71 | 0.0039 | 0.0125 | 0.0252 | 0.0000 | 12.7 |
| 11 | 0.81 | 0.0099 | 0.0317 | 0.0639 | 0.0000 | 5.01 |
| 12 | 0.84 | 0.0085 | 0.0276 | 0.0556 | 0.0000 | 5.76 |
| 13 | 0.97 | 0.0157 | 0.0509 | 0.1024 | 0.0000 | 3.13 |
| 14 | 1.01 | 0.0061 | 0.0196 | 0.0395 | 0.0001 | 8.09 |
| 15 | 1.04 | 0.0044 | 0.0142 | 0.0285 | 0.0001 | 11.2 |
| 16 | 1.05 | 0.0041 | 0.0132 | 0.0266 | 0.0001 | 12.0 |
| 17 | 1.05 | 0.0062 | 0.0205 | 0.0413 | 0.0001 | 7.75 |
| 18 | 1.08 | 0.0121 | 0.0395 | 0.0798 | 0.0001 | 4.02 |
| 19 | 1.21 | 0.0168 | 0.0539 | 0.1086 | 0.0001 | 2.94 |
| 20 | 1.26 | 0.0116 | 0.0377 | 0.0761 | 0.0001 | 4.21 |
| 21 | 1.29 | 0.0101 | 0.0333 | 0.0672 | 0.0001 | 4.77 |
| 22 | 1.32 | 0.0061 | 0.0199 | 0.0401 | 0.0001 | 7.96 |
| 23 | 1.36 | 0.0076 | 0.0245 | 0.0494 | 0.0001 | 6.47 |
| 24 | 1.40 | 0.0139 | 0.0451 | 0.0909 | 0.0002 | 3.52 |
| 25 | 1.42 | 0.0098 | 0.0317 | 0.0638 | 0.0002 | 5.00 |
| 26 | 1.49 | 0.0179 | 0.0571 | 0.1149 | 0.0002 | 2.78 |
| 27 | 1.56 | 0.0076 | 0.0243 | 0.0489 | 0.0002 | 6.50 |
| 28 | 1.59 | 0.0128 | 0.0413 | 0.0832 | 0.0002 | 3.83 |
| 29 | 1.64 | 0.0108 | 0.0343 | 0.0690 | 0.0002 | 4.61 |
| 30 | 1.65 | 0.0145 | 0.0470 | 0.0948 | 0.0002 | 3.37 |
| 31 | 1.66 | 0.0406 | 0.1331 | 0.2686 | 0.0003 | 1.19 |
| 32 | 1.71 | 0.0122 | 0.0389 | 0.0782 | 0.0002 | 4.07 |
| 33 | 1.71 | 0.0133 | 0.0431 | 0.0868 | 0.0002 | 3.68 |
| 34 | 1.75 | 0.0080 | 0.0259 | 0.0521 | 0.0002 | 6.09 |
| 35 | 1.77 | 0.0334 | 0.1077 | 0.2171 | 0.0003 | 1.47 |
| 36 | 1.80 | 0.0106 | 0.0340 | 0.0685 | 0.0002 | 4.65 |
| 37 | 1.86 | 0.0280 | 0.0909 | 0.1833 | 0.0004 | 1.74 |
| 38 | 1.91 | 0.0360 | 0.1179 | 0.2379 | 0.0006 | 1.34 |
| 39 | 1.95 | 0.0411 | 0.1334 | 0.2690 | 0.0007 | 1.19 |
| 40 | 1.96 | 0.0320 | 0.1036 | 0.2086 | 0.0005 | 1.53 |
| 41 | 2.01 | 0.0153 | 0.0481 | 0.0967 | 0.0003 | 3.29 |
| 42 | 2.02 | 0.0861 | 0.2792 | 0.5629 | 0.0005 | 0.569 |
| 43 | 2.12 | 0.0186 | 0.0576 | 0.1155 | 0.0003 | 2.75 |
| 44 | 2.22 | 0.0303 | 0.0961 | 0.1932 | 0.0006 | 1.65 |
| 45 | 2.26 | 0.0229 | 0.0706 | 0.1417 | 0.0005 | 2.24 |
| 46 | 2.27 | 0.0175 | 0.0544 | 0.1091 | 0.0004 | 2.90 |
| 47 | 2.32 | 0.0367 | 0.1153 | 0.2318 | 0.0006 | 1.37 |
| 48 | 2.40 | 0.0150 | 0.0464 | 0.0930 | 0.0010 | 3.36 |
| 49 | 2.41 | 0.0208 | 0.0644 | 0.1293 | 0.0011 | 2.43 |
| 50 | 2.45 | 0.0804 | 0.2574 | 0.5184 | 0.0010 | 0.616 |
| 51 | 2.47 | 0.0512 | 0.1581 | 0.3172 | 0.0006 | 1.00 |
| 52 | 2.56 | 0.0128 | 0.0390 | 0.0782 | 0.0009 | 3.99 |
| 53 | 2.57 | 0.0221 | 0.0668 | 0.1338 | 0.0006 | 2.36 |
| 54 | 2.58 | 0.0104 | 0.0316 | 0.0634 | 0.0010 | 4.88 |
| 55 | 2.67 | 0.0376 | 0.1139 | 0.2281 | 0.0010 | 1.39 |
| 56 | 2.70 | 0.0357 | 0.1077 | 0.2156 | 0.0010 | 1.46 |
| 57 | 2.72 | 0.0297 | 0.0903 | 0.1810 | 0.0011 | 1.74 |
| 58 | 2.72 | 0.0133 | 0.0396 | 0.0791 | 0.0013 | 3.89 |
| 59 | 2.80 | 0.0631 | 0.1980 | 0.3981 | 0.0011 | 0.799 |
| 60 | 2.80 | 0.0085 | 0.0264 | 0.0529 | 0.0018 | 5.65 |
| 61 | 2.82 | 0.0329 | 0.1037 | 0.2087 | 0.0014 | 1.51 |
| 62 | 2.84 | 0.0193 | 0.0576 | 0.1151 | 0.0014 | 2.70 |
| 63 | 2.88 | 0.0347 | 0.1037 | 0.2073 | 0.0015 | 1.51 |
| 64 | 2.88 | 0.0074 | 0.0218 | 0.0435 | 0.0018 | 6.76 |
| 65 | 2.90 | 0.0206 | 0.0644 | 0.1295 | 0.0018 | 2.40 |
| 66 | 2.95 | 0.0194 | 0.0590 | 0.1183 | 0.0030 | 2.57 |
| 67 | 2.95 | 0.0377 | 0.1141 | 0.2285 | 0.0022 | 1.37 |
| 68 | 2.97 | 0.0237 | 0.0708 | 0.1417 | 0.0018 | 2.19 |
| 69 | 2.99 | 0.0138 | 0.0417 | 0.0835 | 0.0020 | 3.64 |
| 70 | 2.99 | 0.0140 | 0.0431 | 0.0863 | 0.0016 | 3.56 |
| 71 | 3.01 | 0.0189 | 0.0566 | 0.1132 | 0.0021 | 2.71 |
| 72 | 3.02 | 0.0156 | 0.0465 | 0.0929 | 0.0027 | 3.24 |
| 73 | 3.03 | 0.0209 | 0.0620 | 0.1238 | 0.0021 | 2.48 |
| 74 | 3.05 | 0.0137 | 0.0406 | 0.0812 | 0.0036 | 3.60 |
| 75 | 3.05 | 0.0188 | 0.0562 | 0.1124 | 0.0032 | 2.68 |
| 76 | 3.07 | 0.0710 | 0.2195 | 0.4407 | 0.0025 | 0.717 |
| 77 | 3.08 | 0.0104 | 0.0309 | 0.0617 | 0.0014 | 4.93 |
| 78 | 3.09 | 0.0130 | 0.0389 | 0.0778 | 0.0014 | 3.95 |
| 79 | 3.10 | 0.0529 | 0.1590 | 0.3184 | 0.0014 | 0.992 |
| 80 | 3.11 | 0.0140 | 0.0413 | 0.0826 | 0.0012 | 3.74 |
| 81 | 3.12 | 0.0114 | 0.0338 | 0.0675 | 0.0010 | 4.58 |
| 82 | 3.13 | 0.0264 | 0.0790 | 0.1581 | 0.0009 | 1.99 |
| 83 | 3.14 | 0.1154 | 0.3497 | 0.7009 | 0.0016 | 0.453 |
| 84 | 3.23 | 0.0788 | 0.2321 | 0.4636 | 0.0004 | 0.685 |
| 85 | 3.35 | 0.0569 | 0.1831 | 0.3701 | 0.0012 | 0.863 |
| 86 | 3.39 | 0.1346 | 0.3958 | 0.7904 | 0.0026 | 0.400 |
| 87 | 3.45 | 0.1151 | 0.3344 | 0.6668 | 0.0005 | 0.475 |
| 88 | 3.65 | 0.1269 | 0.3650 | 0.7272 | 0.0002 | 0.436 |
| 89 | 3.77 | 0.1311 | 0.3871 | 0.7737 | 0.0017 | 0.409 |
| 90 | 3.86 | 0.1520 | 0.4371 | 0.8707 | 0.0007 | 0.364 |
| 91 | 3.87 | 0.0686 | 0.2079 | 0.4169 | 0.0022 | 0.757 |
| 92 | 4.16 | 0.1409 | 0.4250 | 0.8521 | 0.0018 | 0.373 |
| 93 | 4.17 | 0.1208 | 0.3714 | 0.7463 | 0.0007 | 0.428 |
| 94 | 4.26 | 0.0858 | 0.2694 | 0.5425 | 0.0097 | 0.570 |
| 95 | 4.82 | 0.1799 | 0.5102 | 1.0152 | 0.0014 | 0.311 |
| 96 | 4.97 | 0.1595 | 0.4479 | 0.8903 | 0.0002 | 0.355 |
| 97 | 5.25 | 0.1146 | 0.3297 | 0.6573 | 0.0006 | 0.482 |
| 98 | 5.49 | 0.1017 | 0.2989 | 0.5976 | 0.0011 | 0.531 |
| 99 | 5.96 | 0.0597 | 0.1729 | 0.3451 | 0.0084 | 0.878 |
| 100 | 6.07 | 0.1116 | 0.3366 | 0.6751 | 0.0009 | 0.472 |
| 101 | 6.31 | 0.0589 | 0.1717 | 0.3430 | 0.0054 | 0.899 |
| 102 | 7.09 | 0.1354 | 0.3677 | 0.7283 | 0.0509 | 0.380 |
| 103 | 7.22 | 0.0712 | 0.1971 | 0.3915 | 0.0046 | 0.789 |
| 104 | 7.36 | 0.0730 | 0.2063 | 0.4105 | 0.0012 | 0.767 |
| 105 | 8.30 | 0.0909 | 0.2313 | 0.4543 | 0.0196 | 0.634 |
| 106 | 8.38 | 0.1041 | 0.2584 | 0.5059 | 0.0210 | 0.570 |
| 107 | 9.20 | 0.1710 | 0.4057 | 0.7892 | 0.0511 | 0.348 |
| 108 | 9.31 | 0.0425 | 0.1031 | 0.2012 | 0.0590 | 0.982 |

Over the whole mesh at 300 K, with the branches numbered by frequency and the means weighted by heat capacity:

| Branch | Mean THz | Heat capacity (kJ/(m³ K)) | Mean speed (km/s) | Mean width (THz) | Particle conductivity (mW/(m K)) |
| --- | --- | --- | --- | --- | --- |
| 1 | 0.69 | 11.5 | 0.677 | 0.0376 | 33.0 |
| 2 | 0.78 | 11.6 | 0.824 | 0.0392 | 36.8 |
| 3 | 0.84 | 11.6 | 0.836 | 0.0404 | 27.8 |
| 4 | 0.90 | 11.7 | 0.839 | 0.0343 | 35.3 |
| 5 | 0.95 | 11.7 | 0.891 | 0.0352 | 23.0 |
| 6 | 1.01 | 11.7 | 0.906 | 0.0339 | 23.9 |
| 7 | 1.05 | 11.7 | 1.002 | 0.0347 | 33.0 |
| 8 | 1.08 | 11.7 | 0.926 | 0.0385 | 24.8 |
| 9 | 1.13 | 11.7 | 0.898 | 0.0380 | 21.3 |
| 10 | 1.16 | 11.7 | 0.842 | 0.0365 | 18.9 |
| 11 | 1.20 | 11.7 | 0.800 | 0.0418 | 14.6 |
| 12 | 1.24 | 11.7 | 0.781 | 0.0407 | 12.2 |
| 13 | 1.28 | 11.7 | 0.671 | 0.0478 | 8.2 |
| 14 | 1.31 | 11.7 | 0.780 | 0.0444 | 11.6 |
| 15 | 1.35 | 11.7 | 0.750 | 0.0521 | 9.6 |
| 16 | 1.38 | 11.7 | 0.726 | 0.0541 | 10.5 |
| 17 | 1.42 | 11.7 | 0.601 | 0.0625 | 5.7 |
| 18 | 1.45 | 11.7 | 0.711 | 0.0547 | 8.9 |
| 19 | 1.48 | 11.7 | 0.963 | 0.0524 | 20.2 |
| 20 | 1.51 | 11.7 | 0.850 | 0.0567 | 16.1 |
| 21 | 1.54 | 11.7 | 0.818 | 0.0589 | 14.9 |
| 22 | 1.57 | 11.7 | 0.760 | 0.0588 | 10.5 |
| 23 | 1.61 | 11.6 | 0.678 | 0.0570 | 8.5 |
| 24 | 1.64 | 11.6 | 0.639 | 0.0628 | 6.1 |
| 25 | 1.68 | 11.6 | 0.588 | 0.0625 | 5.4 |
| 26 | 1.71 | 11.6 | 0.544 | 0.0655 | 5.1 |
| 27 | 1.74 | 11.6 | 0.526 | 0.0655 | 4.2 |
| 28 | 1.77 | 11.6 | 0.507 | 0.0627 | 4.5 |
| 29 | 1.80 | 11.6 | 0.585 | 0.0676 | 5.7 |
| 30 | 1.83 | 11.6 | 0.560 | 0.0696 | 4.3 |
| 31 | 1.86 | 11.6 | 0.587 | 0.0680 | 4.4 |
| 32 | 1.88 | 11.6 | 0.555 | 0.0687 | 5.3 |
| 33 | 1.91 | 11.6 | 0.624 | 0.0787 | 7.4 |
| 34 | 1.95 | 11.6 | 0.677 | 0.0816 | 6.5 |
| 35 | 1.97 | 11.6 | 0.789 | 0.0731 | 13.4 |
| 36 | 2.00 | 11.6 | 0.665 | 0.0807 | 7.9 |
| 37 | 2.04 | 11.6 | 0.643 | 0.0778 | 6.3 |
| 38 | 2.07 | 11.6 | 0.558 | 0.0779 | 3.8 |
| 39 | 2.10 | 11.6 | 0.645 | 0.0733 | 6.1 |
| 40 | 2.13 | 11.6 | 0.547 | 0.0698 | 4.3 |
| 41 | 2.17 | 11.6 | 0.509 | 0.0769 | 3.6 |
| 42 | 2.20 | 11.6 | 0.584 | 0.0773 | 7.9 |
| 43 | 2.24 | 11.6 | 0.442 | 0.0685 | 3.1 |
| 44 | 2.28 | 11.6 | 0.393 | 0.0715 | 2.3 |
| 45 | 2.32 | 11.6 | 0.441 | 0.0579 | 5.7 |
| 46 | 2.35 | 11.6 | 0.366 | 0.0630 | 2.2 |
| 47 | 2.39 | 11.6 | 0.340 | 0.0768 | 1.9 |
| 48 | 2.42 | 11.6 | 0.308 | 0.0718 | 1.1 |
| 49 | 2.45 | 11.6 | 0.294 | 0.0734 | 1.2 |
| 50 | 2.49 | 11.6 | 0.360 | 0.0889 | 2.2 |
| 51 | 2.52 | 11.6 | 0.387 | 0.0761 | 2.3 |
| 52 | 2.55 | 11.6 | 0.437 | 0.0744 | 4.6 |
| 53 | 2.57 | 11.5 | 0.460 | 0.0675 | 4.4 |
| 54 | 2.60 | 11.5 | 0.458 | 0.0804 | 4.2 |
| 55 | 2.63 | 11.5 | 0.485 | 0.0721 | 4.9 |
| 56 | 2.65 | 11.5 | 0.455 | 0.0726 | 3.8 |
| 57 | 2.67 | 11.5 | 0.393 | 0.0814 | 2.5 |
| 58 | 2.69 | 11.5 | 0.405 | 0.0712 | 3.0 |
| 59 | 2.72 | 11.5 | 0.329 | 0.0729 | 1.4 |
| 60 | 2.74 | 11.5 | 0.308 | 0.0789 | 1.1 |
| 61 | 2.76 | 11.5 | 0.333 | 0.0750 | 1.4 |
| 62 | 2.78 | 11.5 | 0.311 | 0.0729 | 1.1 |
| 63 | 2.80 | 11.5 | 0.243 | 0.0748 | 0.7 |
| 64 | 2.82 | 11.5 | 0.347 | 0.0745 | 1.5 |
| 65 | 2.83 | 11.5 | 0.375 | 0.0808 | 2.3 |
| 66 | 2.85 | 11.5 | 0.374 | 0.0829 | 2.4 |
| 67 | 2.86 | 11.5 | 0.389 | 0.0810 | 2.8 |
| 68 | 2.88 | 11.5 | 0.375 | 0.0643 | 3.6 |
| 69 | 2.90 | 11.5 | 0.335 | 0.0761 | 2.8 |
| 70 | 2.92 | 11.5 | 0.254 | 0.0694 | 1.2 |
| 71 | 2.93 | 11.5 | 0.260 | 0.0734 | 0.8 |
| 72 | 2.95 | 11.5 | 0.241 | 0.0838 | 0.7 |
| 73 | 2.97 | 11.5 | 0.231 | 0.0697 | 0.7 |
| 74 | 2.98 | 11.5 | 0.258 | 0.0671 | 1.0 |
| 75 | 2.99 | 11.5 | 0.237 | 0.0796 | 0.6 |
| 76 | 3.00 | 11.5 | 0.246 | 0.0850 | 1.1 |
| 77 | 3.02 | 11.5 | 0.257 | 0.0728 | 1.5 |
| 78 | 3.03 | 11.5 | 0.217 | 0.0941 | 0.7 |
| 79 | 3.05 | 11.5 | 0.238 | 0.1152 | 0.6 |
| 80 | 3.07 | 11.5 | 0.289 | 0.1047 | 0.9 |
| 81 | 3.10 | 11.5 | 0.267 | 0.1177 | 0.5 |
| 82 | 3.14 | 11.5 | 0.281 | 0.1374 | 0.6 |
| 83 | 3.18 | 11.5 | 0.384 | 0.1737 | 1.0 |
| 84 | 3.24 | 11.5 | 0.344 | 0.1772 | 0.6 |
| 85 | 3.31 | 11.4 | 0.394 | 0.2319 | 0.7 |
| 86 | 3.37 | 11.4 | 0.466 | 0.2450 | 1.0 |
| 87 | 3.42 | 11.4 | 0.503 | 0.2446 | 1.2 |
| 88 | 3.49 | 11.4 | 0.538 | 0.2504 | 1.3 |
| 89 | 3.61 | 11.4 | 0.357 | 0.2878 | 0.6 |
| 90 | 3.71 | 11.4 | 0.447 | 0.3215 | 0.6 |
| 91 | 3.84 | 11.4 | 0.416 | 0.3449 | 0.4 |
| 92 | 3.98 | 11.3 | 0.441 | 0.3761 | 0.5 |
| 93 | 4.06 | 11.3 | 0.228 | 0.3285 | 0.3 |
| 94 | 4.18 | 11.3 | 0.289 | 0.3136 | 0.4 |
| 95 | 4.59 | 11.2 | 0.331 | 0.4108 | 0.2 |
| 96 | 4.67 | 11.2 | 0.263 | 0.4451 | 0.2 |
| 97 | 4.83 | 11.1 | 0.556 | 0.3718 | 0.7 |
| 98 | 5.28 | 11.0 | 0.640 | 0.2872 | 1.3 |
| 99 | 5.75 | 10.9 | 0.549 | 0.2659 | 0.9 |
| 100 | 6.03 | 10.8 | 0.444 | 0.2358 | 0.7 |
| 101 | 6.77 | 10.6 | 0.720 | 0.3023 | 2.2 |
| 102 | 7.12 | 10.5 | 0.564 | 0.2560 | 1.2 |
| 103 | 7.36 | 10.4 | 0.499 | 0.3357 | 0.5 |
| 104 | 7.68 | 10.3 | 0.390 | 0.2251 | 0.7 |
| 105 | 8.25 | 10.2 | 0.310 | 0.2807 | 0.2 |
| 106 | 8.34 | 10.1 | 0.257 | 0.3420 | 0.2 |
| 107 | 9.13 | 9.8 | 0.154 | 0.2598 | 0.1 |
| 108 | 9.24 | 9.8 | 0.160 | 0.2149 | 0.1 |

The heat capacity comes to 1.23 MJ/(m³ K), and the last column to 0.640 W/(m K). The mean mode moves at 0.50 km/s and has a width of 0.12 THz, against a mean spacing between branches of 9.32/108 = 0.086 THz. Weighted by the particle conductivity, the median speed is 1.19 km/s, the median lifetime 4.7 ps and the median mean free path 6.0 nm.

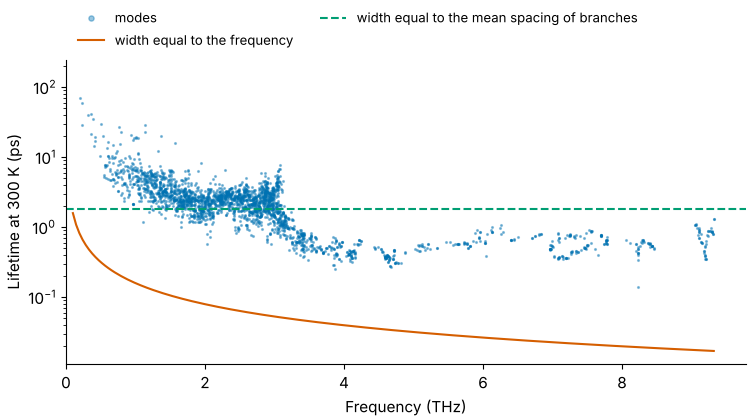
The lifetimes at 300 K of 2,500 modes of S3, picked at random from the mesh's distinct wave vectors. Modes below the dashed line overlap their neighbours, as do some above it where branches crowd. Below the solid line a mode would hardly oscillate, and none of those drawn lies there.

#### The conductivity

Conductivities are in W/(m K). x, y and z are the Cartesian axes in which the conventional cell's unit vectors are a = (−1.000, 0.000, 0.000), b = (0.000, 1.000, 0.000), c = (0.069, −0.073, −0.995).

| T (K) | xx | yy | zz | yz | xz | xy | Mean as particles | Mean between branches | Mean in total | Width ÷ frequency, capped at 100%, mean by heat capacity |
| --- | --- | --- | --- | --- | --- | --- | --- | --- | --- | --- |
| 50 | 4.253 | 6.952 | 1.595 | −0.016 | −0.040 | 0.114 | 4.075 | 0.192 | 4.267 | 0.5% |
| 100 | 2.260 | 3.666 | 0.861 | −0.007 | −0.014 | 0.048 | 1.930 | 0.333 | 2.262 | 1.2% |
| 150 | 1.683 | 2.598 | 0.686 | −0.005 | −0.008 | 0.031 | 1.280 | 0.376 | 1.656 | 1.9% |
| 200 | 1.392 | 2.052 | 0.606 | −0.005 | −0.006 | 0.023 | 0.959 | 0.391 | 1.350 | 2.6% |
| 300 | 1.084 | 1.486 | 0.529 | −0.004 | −0.003 | 0.015 | 0.640 | 0.393 | 1.033 | 3.9% |
| 400 | 0.916 | 1.191 | 0.488 | −0.004 | −0.002 | 0.012 | 0.480 | 0.385 | 0.865 | 5.2% |
| 500 | 0.807 | 1.007 | 0.460 | −0.004 | −0.002 | 0.009 | 0.385 | 0.373 | 0.758 | 6.5% |
| 600 | 0.728 | 0.881 | 0.439 | −0.004 | −0.002 | 0.008 | 0.321 | 0.362 | 0.683 | 7.9% |
| 750 | 0.642 | 0.750 | 0.415 | −0.004 | −0.001 | 0.006 | 0.257 | 0.346 | 0.602 | 9.8% |
| 900 | 0.580 | 0.660 | 0.394 | −0.004 | −0.001 | 0.005 | 0.214 | 0.331 | 0.545 | 11.8% |

At 300 K the principal values are 0.529, 1.08 and 1.49, and the terms between branches give 38% of the mean. From 300 to 600 K the mean goes as T to the power −0.60, where particles with a classical heat capacity would give −1. The value at 50 K hangs on few modes, and is the least sure.

With the heat capacity C, the mean conductivity gives the diffusivity κ/C, which sets how fast a change of temperature spreads, and the effusivity √(κC), which sets how much heat a surface takes up.

| T (K) | κ (W/(m K)) | C (MJ/(m³ K)) | Diffusivity (mm²/s) | Effusivity (W √s/(m² K)) |
| --- | --- | --- | --- | --- |
| 100 | 2.26 | 1.06 | 2.14 | 1550 |
| 300 | 1.03 | 1.23 | 0.837 | 1130 |
| 600 | 0.683 | 1.26 | 0.543 | 930 |

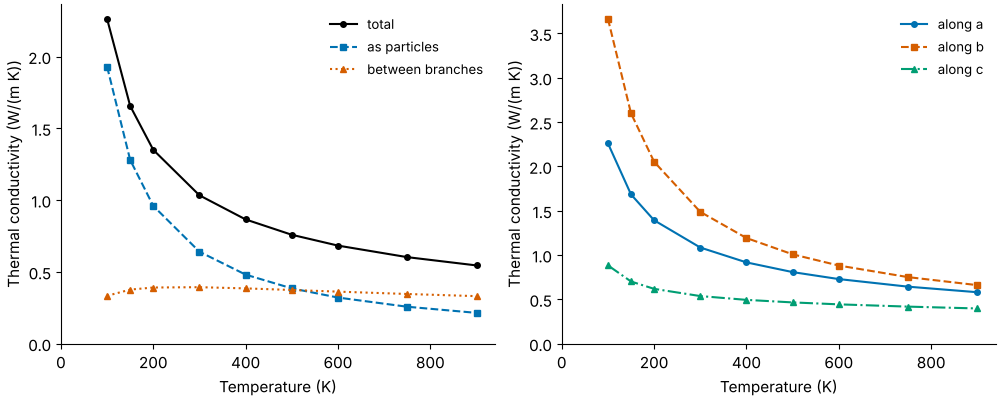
The lattice's thermal conductivity of S3, from the first run (on a mesh, with Lorentzian lines), as the mean over directions with its two parts (left), and in total along the conventional cell's axes (right).

#### Which phonons carry it

| Frequency (THz) | Particle conductivity at 300 K (mW/(m K)) |
| --- | --- |
| 0.00 to 0.47 | 59.6 |
| 0.47 to 0.93 | 136.4 |
| 0.93 to 1.40 | 153.0 |
| 1.40 to 1.86 | 120.1 |
| 1.86 to 2.33 | 82.1 |
| 2.33 to 2.80 | 46.5 |
| 2.80 to 3.26 | 26.2 |
| 3.26 to 3.73 | 4.9 |
| 3.73 to 4.19 | 1.9 |
| 4.19 to 4.66 | 0.4 |
| 4.66 to 5.13 | 0.9 |
| 5.13 to 5.59 | 1.2 |
| 5.59 to 6.06 | 1.3 |
| 6.06 to 6.52 | 1.2 |
| 6.52 to 6.99 | 1.4 |
| 6.99 to 7.46 | 1.5 |
| 7.46 to 7.92 | 0.8 |
| 7.92 to 8.39 | 0.4 |
| 8.39 to 8.86 | 0.0 |
| 8.86 to 9.32 | 0.1 |

| Mean free path up to (nm) | Share of the particle conductivity |
| --- | --- |
| 0.24 | 0.4% |
| 0.48 | 1.6% |
| 0.96 | 5.4% |
| 1.9 | 14.4% |
| 3.9 | 31.7% |
| 7.7 | 60.5% |
| 15 | 86.0% |
| 31 | 93.1% |
| 62 | 97.9% |

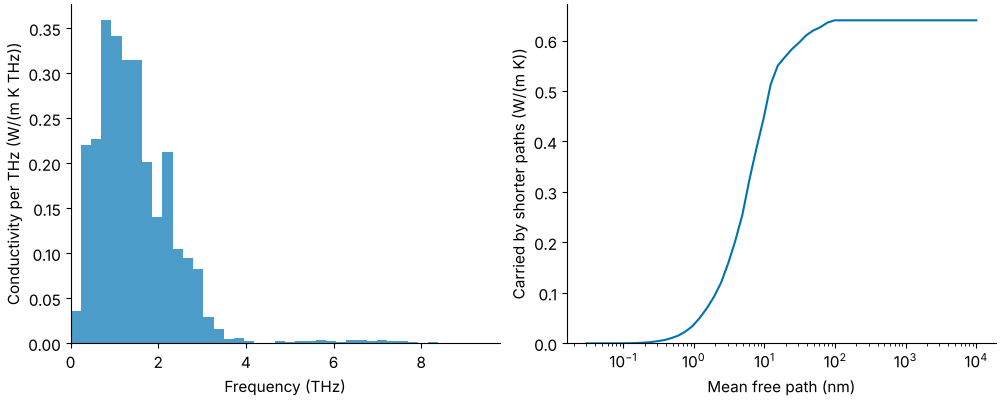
Which phonons of S3 carry the particle part of the conductivity at 300 K, by frequency (left) and accumulated over mean free path (right). Half of it comes from under 1.3 THz, and half from paths shorter than 6.0 nm.

Walls a distance L apart add a rate of about v/L to each mode. This is the mean conductivity with them, taking the terms between branches as unchanged, beside that of an isotopically pure crystal.

| T (K) | Large crystal | L = 10 nm | L = 30 nm | L = 100 nm | L = 1,000 nm | No isotopes |
| --- | --- | --- | --- | --- | --- | --- |
| 100 | 2.26 | 1.04 | 1.46 | 1.87 | 2.20 | 2.30 |
| 300 | 1.03 | 0.782 | 0.902 | 0.981 | 1.03 | 1.04 |
| 600 | 0.683 | 0.598 | 0.643 | 0.668 | 0.681 | 0.684 |

#### Convergence

At 300 K, as means over directions in W/(m K):

| Run | Wave vectors | Range of the constants (Å) | As particles | Between branches | Total |
| --- | --- | --- | --- | --- | --- |
| Main | 210 | 6.99 | 0.640 | 0.393 | 1.033 |
| Coarser mesh | 54 | 6.99 | 0.563 | 0.419 | 0.982 |
| Coarser mesh and shorter range | 54 | 5.75 | 0.623 | 0.423 | 1.045 |

The runs' differences give an error bar on the mean at 300 K. Where the finer mesh gives more, what a mesh misses is taken to go as its spacing.

| Source | Arithmetic | Change (W/(m K)) |
| --- | --- | --- |
| Mesh, carried on to an endless one | (1.033 − 0.982)/(∛(210/54) − 1) | 0.089 |
| Range of the constants | 1.045 − 0.982 | 0.063 |

The root of the sum of their squares is 0.109 W/(m K).

A finite mesh misses the longest sound waves, and relaxation times treat collisions that keep the crystal momentum as if they resisted the flow. Both tend to make the value too low, and leaving out four-phonon scattering and defects makes it too high.

### The polymorph's values

At 300 K the mean is 1.03 ± 0.11 W/(m K). That bar is the mean's alone, and covers the mesh and the range of the third-order constants, but those constants weren't tested against DFT for S3. It doesn't cover the harmonic supercell's size, four-phonon scattering, the shift of frequencies with temperature or defects, which may matter more.

At 300 K S3 conducts 1.08, 1.49 and 0.536 W/(m K) along its conventional axes a, b and c. Half of its particle part comes from mean free paths under 6.0 nm, and grains of 30 nm would bring the mean down to 0.902 W/(m K).

In S3 56% of the rms force at 600 K isn't harmonic, so its values at that temperature and above are rough. No separate long-range electric term is added to the phonons, so the splitting of longitudinal from transverse optical modes is missing at Γ and rough near it. The values are for a perfect crystal, and assume that the phase survives at each temperature.



## Powder patterns and thermal motion of polymorph S3

DFT here is VASP in r²SCAN+rVV10.

The phonons here are calculated in the learned interatomic potential that was used for the structure search.

A powder pattern is how a laboratory would recognise the phase. The lines' places follow from the cell by Bragg's law, λ = 2d sin θ, and their strengths from the structure factor F = Σ f·exp(−2π² g·U·g)·exp(2πi g·r), summed over the atoms. Here g is the reciprocal vector of length 1/d, r an atom's place, U its tensor of mean square displacements, and f its scattering strength. For X-rays f starts at the atomic number and falls with sin θ/λ, and for neutrons it's a fixed length, which doesn't grow with the atomic number. Both come from standard tables for neutral, natural atoms. The wavelength is set to λ = 1.5406 Å (copper Kα₁) throughout.

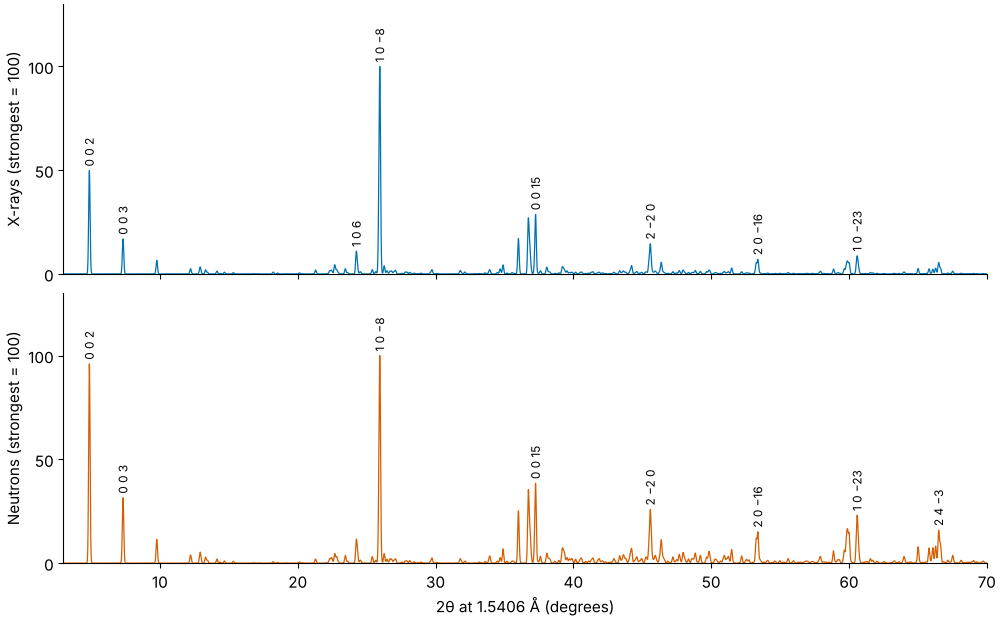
The calculated powder pattern of S3, for X-rays (top) and neutrons (bottom). Lines are given a full width of 0.12°, and some strong peaks are labelled, in the conventional cell of S3, by the reflection that adds the most at their top.

### Polymorph S3

DFT's static cell, in P1, has a = 4.830, b = 6.824 and c = 36.005 Å, with α = 94.3°, β = 93.8° and γ = 90.0°. The thermal strain comes from the learned potential's phonons in twelve strained cells. To first order it is the elastic compliance times Σ E·γ/V, where E is a mode's energy with its zero-point part, γ its Grüneisen tensor and V the volume. At 300 K that gives 0.96%, 0.76% and 0.98% along a, b and c. The cell then has a = 4.876, b = 6.876 and c = 36.359 Å, with α = 94.3°, β = 93.8° and γ = 90.0°, which is 2.7% larger in volume. The fractional coordinates are left as DFT's.

#### Thermal motion

An atom of mass m has U = Σ E·e·e*/(m·ω²), averaged over the mesh's wave vectors and summed over the branches, where E is a mode's energy with its zero-point part and e the atom's part of its eigenvector. These come from the learned potential's harmonic phonons, on a mesh of 16×12×2. A finite mesh misses a little of the longest waves' motion. At 300 K the distinct sites have the following, in Å², with B = 8π²U for the mean.

| Element and Wyckoff letter | x | y | z | Least U | Middle | Greatest | Mean U | B |
| --- | --- | --- | --- | --- | --- | --- | --- | --- |
| Cu a | 0.0438 | 0.8751 | 0.8669 | 0.0149 | 0.0197 | 0.0339 | 0.0228 | 1.80 |
| Cu a | 0.5997 | 0.9862 | 0.9649 | 0.0167 | 0.0231 | 0.0377 | 0.0258 | 2.04 |
| Cu a | 0.5001 | 0.6179 | 0.9440 | 0.0150 | 0.0222 | 0.0340 | 0.0237 | 1.87 |
| Cu a | 0.1056 | 0.9829 | 0.9917 | 0.0146 | 0.0198 | 0.0339 | 0.0228 | 1.80 |
| Cu a | 0.5637 | 0.8719 | 0.8936 | 0.0164 | 0.0233 | 0.0376 | 0.0258 | 2.04 |
| Cu a | 0.4889 | 0.2409 | 0.9150 | 0.0149 | 0.0223 | 0.0340 | 0.0237 | 1.87 |
| Cu a | 0.9873 | 0.1112 | 0.9259 | 0.0182 | 0.0265 | 0.0375 | 0.0274 | 2.16 |
| Cu a | 0.9877 | 0.7464 | 0.9326 | 0.0181 | 0.0267 | 0.0374 | 0.0274 | 2.16 |
| Se a | 0.7475 | 0.1480 | 0.8658 | 0.0142 | 0.0150 | 0.0296 | 0.0196 | 1.55 |
| Se a | 0.3093 | 0.2677 | 0.9722 | 0.0135 | 0.0155 | 0.0262 | 0.0184 | 1.45 |
| Se a | 0.2665 | 0.5905 | 0.8865 | 0.0136 | 0.0156 | 0.0261 | 0.0184 | 1.46 |
| Se a | 0.8107 | 0.7101 | 0.9929 | 0.0144 | 0.0148 | 0.0296 | 0.0196 | 1.55 |
| Br a | 0.3408 | 0.0883 | 0.1931 | 0.0271 | 0.0285 | 0.0291 | 0.0282 | 2.23 |
| Br a | 0.4170 | 0.1419 | 0.3282 | 0.0270 | 0.0287 | 0.0292 | 0.0283 | 2.23 |
| Br a | 0.1275 | 0.8209 | 0.7983 | 0.0179 | 0.0254 | 0.0397 | 0.0276 | 2.18 |
| Br a | 0.0784 | 0.7733 | 0.6658 | 0.0271 | 0.0286 | 0.0291 | 0.0283 | 2.23 |
| Br a | 0.4889 | 0.1951 | 0.4636 | 0.0269 | 0.0288 | 0.0296 | 0.0284 | 2.24 |
| Br a | 0.2566 | 0.0383 | 0.0604 | 0.0179 | 0.0253 | 0.0397 | 0.0276 | 2.18 |
| Br a | 0.8912 | 0.6148 | 0.2597 | 0.0268 | 0.0287 | 0.0301 | 0.0285 | 2.25 |
| Br a | 0.9546 | 0.6684 | 0.3953 | 0.0269 | 0.0288 | 0.0295 | 0.0284 | 2.24 |
| Br a | 0.6418 | 0.2998 | 0.7350 | 0.0260 | 0.0274 | 0.0327 | 0.0287 | 2.26 |
| Br a | 0.5612 | 0.2476 | 0.5992 | 0.0268 | 0.0287 | 0.0301 | 0.0286 | 2.25 |
| Br a | 0.0186 | 0.7211 | 0.5307 | 0.0270 | 0.0287 | 0.0293 | 0.0283 | 2.24 |
| Br a | 0.8358 | 0.5607 | 0.1239 | 0.0260 | 0.0274 | 0.0326 | 0.0287 | 2.26 |
| Rb a | 0.0245 | 0.2214 | 0.5314 | 0.0263 | 0.0283 | 0.0291 | 0.0279 | 2.20 |
| Rb a | 0.8801 | 0.1152 | 0.2606 | 0.0264 | 0.0280 | 0.0285 | 0.0276 | 2.18 |
| Rb a | 0.6049 | 0.7992 | 0.7332 | 0.0262 | 0.0284 | 0.0297 | 0.0281 | 2.22 |
| Rb a | 0.9532 | 0.1686 | 0.3959 | 0.0264 | 0.0282 | 0.0287 | 0.0278 | 2.19 |
| Rb a | 0.7996 | 0.0613 | 0.1256 | 0.0262 | 0.0284 | 0.0297 | 0.0281 | 2.22 |
| Rb a | 0.3148 | 0.5396 | 0.0565 | 0.0236 | 0.0258 | 0.0383 | 0.0292 | 2.31 |
| Rb a | 0.5498 | 0.7472 | 0.5983 | 0.0264 | 0.0280 | 0.0285 | 0.0276 | 2.18 |
| Rb a | 0.4224 | 0.6417 | 0.3276 | 0.0263 | 0.0283 | 0.0291 | 0.0279 | 2.20 |
| Rb a | 0.0991 | 0.2738 | 0.6670 | 0.0263 | 0.0277 | 0.0303 | 0.0281 | 2.22 |
| Rb a | 0.4869 | 0.6949 | 0.4631 | 0.0264 | 0.0283 | 0.0287 | 0.0278 | 2.19 |
| Rb a | 0.1881 | 0.3198 | 0.8022 | 0.0235 | 0.0258 | 0.0384 | 0.0292 | 2.31 |
| Rb a | 0.3611 | 0.5878 | 0.1919 | 0.0263 | 0.0277 | 0.0303 | 0.0281 | 2.22 |

| T (K) | Mean U of Cu | Mean U of Se | Mean U of Br | Mean U of Rb |
| --- | --- | --- | --- | --- |
| 0 | 0.0031 | 0.0022 | 0.0033 | 0.0032 |
| 100 | 0.0088 | 0.0068 | 0.0099 | 0.0098 |
| 200 | 0.0168 | 0.0128 | 0.0190 | 0.0189 |
| 300 | 0.0249 | 0.0190 | 0.0283 | 0.0281 |
| 400 | 0.0331 | 0.0253 | 0.0376 | 0.0374 |
| 600 | 0.0495 | 0.0378 | 0.0564 | 0.0560 |
| 900 | 0.0742 | 0.0566 | 0.0845 | 0.0839 |

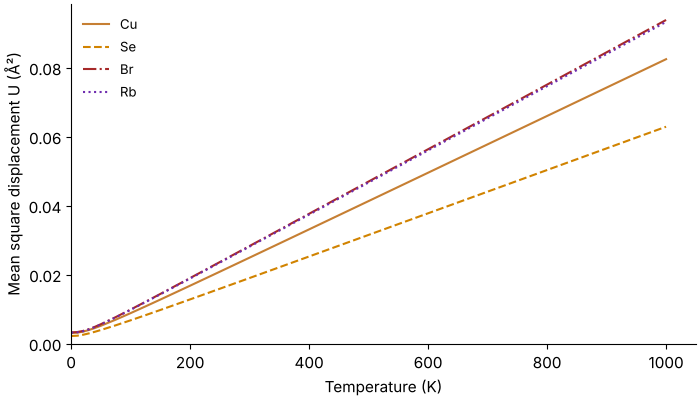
The harmonic mean square displacement along one direction in S3, averaged over directions and over each element's atoms. What remains at 0 K is zero-point motion.

#### The strongest X-ray line, worked through

For 0 0 2, d = 18.0874 Å, so 2θ = 4.88° and sin θ/λ = 0.0276 per Å. Each element's sum is over its atoms in the calculated cell of 36, and holds their phases and thermal factors.

| Element | f (electrons) | Sum, real part | Imaginary part |
| --- | --- | --- | --- |
| Cu | 28.82 | 4.524 | −5.565 |
| Se | 33.77 | 1.963 | −2.412 |
| Br | 34.77 | −1.460 | 1.792 |
| Rb | 36.65 | −1.413 | 1.735 |

Adding f times each sum gives |F| = 149.3 electrons. The line's strength is |F|² times the number of equivalent reflections, 2, times the Lorentz and polarisation factor (1 + cos²2θ)/(sin²θ·cos θ) = 1099.7. Neutrons have the same form without the factor 1 + cos²2θ.

#### Lines

From 2θ = 3.1° to 70°, 190 distinct reflections reach 1% of the strongest for X-rays or for neutrons. These are the 150 strongest. Reflections that overlap are listed apart.

| h k l | d (Å) | 2θ (°) | Equivalents | X-ray F (electrons) | X-ray strength (strongest = 100) | Neutron F (fm) | Neutron strength (strongest = 100) |
| --- | --- | --- | --- | --- | --- | --- | --- |
| 0 0 2 | 18.0874 | 4.88 | 2 | 149.3 | 100.0 | 48.6 | 100.0 |
| 0 0 3 | 12.0582 | 7.33 | 2 | 130.6 | 33.9 | 41.7 | 32.8 |
| 0 0 4 | 9.0437 | 9.77 | 2 | 108.7 | 13.1 | 33.5 | 11.9 |
| 0 0 5 | 7.2349 | 12.22 | 2 | 84.9 | 5.1 | 24.6 | 4.1 |
| 0 1 0 | 6.8564 | 12.90 | 2 | 82.5 | 4.3 | 23.6 | 3.4 |
| 0 1 −1 | 6.8311 | 12.95 | 2 | 72.1 | 3.3 | 21.2 | 2.7 |
| 0 1 1 | 6.6457 | 13.31 | 2 | 81.0 | 3.9 | 23.0 | 3.0 |
| 0 1 −2 | 6.5772 | 13.45 | 2 | 52.1 | 1.6 | 16.1 | 1.5 |
| 0 1 2 | 6.2573 | 14.14 | 2 | 71.4 | 2.7 | 20.0 | 2.0 |
| 0 0 6 | 6.0291 | 14.68 | 2 | 58.6 | 1.7 | 15.4 | 1.1 |
| 0 1 3 | 5.7766 | 15.33 | 2 | 53.1 | 1.3 | 14.7 | 0.9 |
| 1 0 4 | 4.1692 | 21.29 | 2 | 91.6 | 1.9 | 21.3 | 1.0 |
| 1 0 −5 | 4.1691 | 21.29 | 2 | 91.4 | 1.9 | 21.2 | 1.0 |
| 0 1 7 | 3.9854 | 22.29 | 2 | 75.6 | 1.2 | 19.6 | 0.8 |
| −1 1 1 | 3.9586 | 22.44 | 2 | 82.9 | 1.4 | 22.7 | 1.1 |
| 1 1 0 | 3.9581 | 22.44 | 2 | 82.7 | 1.4 | 22.6 | 1.1 |
| 1 0 5 | 3.9172 | 22.68 | 2 | 147.4 | 4.3 | 33.5 | 2.3 |
| 1 0 −6 | 3.9171 | 22.68 | 2 | 146.4 | 4.3 | 33.3 | 2.2 |
| −1 1 2 | 3.8940 | 22.82 | 2 | 102.6 | 2.1 | 27.8 | 1.6 |
| 1 1 1 | 3.8935 | 22.82 | 2 | 102.3 | 2.1 | 27.8 | 1.5 |
| −1 1 3 | 3.7902 | 23.45 | 2 | 117.7 | 2.6 | 31.9 | 1.9 |
| 1 1 2 | 3.7897 | 23.46 | 2 | 117.3 | 2.6 | 31.9 | 1.9 |
| 1 0 6 | 3.6676 | 24.25 | 2 | 242.6 | 10.2 | 54.6 | 5.3 |
| 1 0 −7 | 3.6675 | 24.25 | 2 | 239.8 | 10.0 | 54.0 | 5.2 |
| −1 1 4 | 3.6563 | 24.32 | 2 | 122.9 | 2.6 | 33.6 | 2.0 |
| 1 1 3 | 3.6559 | 24.33 | 2 | 122.8 | 2.6 | 33.6 | 2.0 |
| −1 1 5 | 3.5024 | 25.41 | 2 | 115.1 | 2.1 | 31.9 | 1.7 |
| 1 1 4 | 3.5020 | 25.41 | 2 | 115.5 | 2.1 | 32.0 | 1.7 |
| 0 2 −1 | 3.4373 | 25.90 | 2 | 605.7 | 55.3 | 132.8 | 27.7 |
| 1 0 7 | 3.4292 | 25.96 | 2 | 701.9 | 73.9 | 156.2 | 38.1 |
| 1 0 −8 | 3.4291 | 25.96 | 2 | 703.0 | 74.1 | 156.5 | 38.3 |
| 0 2 0 | 3.4282 | 25.97 | 2 | 403.3 | 24.4 | 93.2 | 13.6 |
| 0 2 1 | 3.3891 | 26.28 | 2 | 232.2 | 7.9 | 55.7 | 4.7 |
| 0 2 −3 | 3.3647 | 26.47 | 2 | 132.5 | 2.5 | 31.6 | 1.5 |
| −1 1 6 | 3.3376 | 26.69 | 2 | 93.3 | 1.2 | 26.5 | 1.0 |
| 1 1 5 | 3.3373 | 26.69 | 2 | 94.8 | 1.3 | 26.8 | 1.1 |
| 0 2 2 | 3.3229 | 26.81 | 2 | 141.0 | 2.8 | 36.2 | 1.9 |
| 0 2 −4 | 3.2886 | 27.09 | 2 | 136.4 | 2.5 | 32.6 | 1.5 |
| 0 2 −5 | 3.1922 | 27.93 | 2 | 116.4 | 1.7 | 28.4 | 1.1 |
| 1 0 9 | 3.0012 | 29.74 | 2 | 120.1 | 1.6 | 28.5 | 1.0 |
| 1 0 −10 | 3.0012 | 29.74 | 2 | 119.7 | 1.6 | 28.3 | 1.0 |
| 1 0 10 | 2.8138 | 31.78 | 2 | 116.8 | 1.3 | 28.9 | 0.9 |
| 1 0 −11 | 2.8137 | 31.78 | 2 | 115.6 | 1.3 | 28.5 | 0.9 |
| 0 0 13 | 2.7827 | 32.14 | 2 | 124.6 | 1.5 | 27.7 | 0.8 |
| 1 −2 5 | 2.6391 | 33.94 | 2 | 129.3 | 1.4 | 36.2 | 1.2 |
| 1 2 −6 | 2.6388 | 33.95 | 2 | 131.1 | 1.5 | 36.8 | 1.3 |
| 0 0 14 | 2.5839 | 34.69 | 2 | 245.4 | 4.9 | 55.5 | 2.8 |
| 1 −2 6 | 2.5689 | 34.90 | 2 | 233.8 | 4.3 | 62.9 | 3.5 |
| 1 2 −7 | 2.5686 | 34.90 | 2 | 235.4 | 4.4 | 63.4 | 3.6 |
| 1 −2 7 | 2.4921 | 36.01 | 2 | 474.0 | 16.7 | 122.5 | 12.7 |
| 1 2 −8 | 2.4918 | 36.01 | 2 | 471.4 | 16.5 | 121.8 | 12.5 |
| −1 2 7 | 2.4449 | 36.73 | 2 | 598.6 | 25.5 | 145.9 | 17.3 |
| 1 2 6 | 2.4447 | 36.73 | 2 | 600.3 | 25.6 | 146.4 | 17.5 |
| 2 0 −1 | 2.4381 | 36.84 | 2 | 572.5 | 23.2 | 135.6 | 14.9 |
| 2 0 0 | 2.4326 | 36.92 | 2 | 180.7 | 2.3 | 50.6 | 2.1 |
| 2 0 −2 | 2.4326 | 36.92 | 2 | 184.4 | 2.4 | 51.4 | 2.1 |
| 2 0 1 | 2.4163 | 37.18 | 2 | 159.6 | 1.8 | 45.7 | 1.7 |
| 2 0 −3 | 2.4162 | 37.18 | 2 | 160.0 | 1.8 | 45.8 | 1.7 |
| 0 0 15 | 2.4116 | 37.25 | 2 | 651.3 | 29.2 | 165.2 | 21.7 |
| 1 −2 8 | 2.4110 | 37.26 | 2 | 443.4 | 13.5 | 103.0 | 8.4 |
| 1 2 −9 | 2.4107 | 37.27 | 2 | 446.2 | 13.7 | 103.9 | 8.6 |
| 2 0 2 | 2.3898 | 37.61 | 2 | 136.7 | 1.3 | 40.6 | 1.3 |
| 2 0 −4 | 2.3897 | 37.61 | 2 | 135.7 | 1.2 | 40.3 | 1.3 |
| −1 2 8 | 2.3622 | 38.06 | 2 | 212.9 | 3.0 | 52.6 | 2.1 |
| 1 2 7 | 2.3621 | 38.07 | 2 | 210.2 | 2.9 | 51.9 | 2.1 |
| −2 1 1 | 2.2973 | 39.18 | 2 | 146.1 | 1.3 | 44.2 | 1.4 |
| 2 1 −1 | 2.2971 | 39.19 | 2 | 145.1 | 1.3 | 43.8 | 1.4 |
| 2 −1 0 | 2.2963 | 39.20 | 2 | 172.8 | 1.8 | 51.4 | 1.9 |
| 2 1 −2 | 2.2961 | 39.20 | 2 | 171.3 | 1.8 | 50.9 | 1.9 |
| 0 3 −2 | 2.2889 | 39.33 | 2 | 133.1 | 1.1 | 43.2 | 1.3 |
| 0 2 11 | 2.2888 | 39.33 | 2 | 133.8 | 1.1 | 39.8 | 1.1 |
| 0 3 −3 | 2.2770 | 39.55 | 2 | 145.4 | 1.3 | 47.5 | 1.6 |
| 0 3 −4 | 2.2565 | 39.92 | 2 | 143.6 | 1.2 | 47.1 | 1.6 |
| 0 3 −5 | 2.2279 | 40.45 | 2 | 129.0 | 1.0 | 42.4 | 1.2 |
| 0 2 12 | 2.1839 | 41.31 | 2 | 165.6 | 1.5 | 48.4 | 1.5 |
| 0 2 13 | 2.0852 | 43.36 | 2 | 201.2 | 2.0 | 58.4 | 2.1 |
| −1 3 2 | 2.0501 | 44.14 | 2 | 135.4 | 0.9 | 44.4 | 1.2 |
| 1 3 1 | 2.0499 | 44.14 | 2 | 135.6 | 0.9 | 44.5 | 1.2 |
| 0 2 −15 | 2.0462 | 44.23 | 2 | 403.0 | 7.6 | 106.9 | 6.7 |
| 0 2 14 | 1.9927 | 45.48 | 2 | 460.7 | 9.4 | 114.9 | 7.4 |
| 2 −2 0 | 1.9888 | 45.58 | 2 | 504.0 | 11.2 | 135.2 | 10.2 |
| 2 2 −2 | 1.9885 | 45.58 | 2 | 500.4 | 11.0 | 133.9 | 10.0 |
| −2 2 1 | 1.9870 | 45.62 | 2 | 276.3 | 3.3 | 73.9 | 3.0 |
| 2 2 −1 | 1.9867 | 45.63 | 2 | 278.1 | 3.4 | 74.8 | 3.1 |
| 0 2 −16 | 1.9562 | 46.38 | 2 | 427.0 | 7.7 | 112.0 | 6.8 |
| 1 −3 7 | 1.9506 | 46.52 | 2 | 138.5 | 0.8 | 47.4 | 1.2 |
| 1 3 −8 | 1.9504 | 46.53 | 2 | 138.5 | 0.8 | 47.4 | 1.2 |
| 0 2 15 | 1.9062 | 47.67 | 2 | 214.8 | 1.8 | 63.9 | 2.1 |
| −2 2 6 | 1.8951 | 47.97 | 2 | 182.0 | 1.3 | 60.6 | 1.9 |
| 2 2 4 | 1.8949 | 47.97 | 2 | 182.6 | 1.3 | 60.8 | 1.9 |
| 0 1 18 | 1.8906 | 48.09 | 2 | 138.9 | 0.8 | 47.9 | 1.2 |
| −2 2 7 | 1.8632 | 48.84 | 2 | 203.8 | 1.6 | 68.5 | 2.3 |
| 2 2 5 | 1.8630 | 48.85 | 2 | 205.0 | 1.6 | 68.9 | 2.3 |
| −2 2 8 | 1.8281 | 49.84 | 2 | 201.2 | 1.5 | 68.9 | 2.3 |
| 2 2 6 | 1.8280 | 49.85 | 2 | 202.8 | 1.5 | 69.5 | 2.3 |
| 0 2 16 | 1.8254 | 49.92 | 2 | 204.6 | 1.5 | 62.1 | 1.8 |
| −2 2 9 | 1.7906 | 50.96 | 2 | 178.5 | 1.1 | 62.8 | 1.8 |
| 2 2 7 | 1.7904 | 50.96 | 2 | 180.5 | 1.1 | 63.5 | 1.9 |
| 1 2 −17 | 1.7811 | 51.25 | 2 | 151.3 | 0.8 | 50.1 | 1.1 |
| 2 0 13 | 1.7733 | 51.49 | 2 | 273.5 | 2.5 | 79.8 | 2.9 |
| 2 0 −15 | 1.7733 | 51.49 | 2 | 268.6 | 2.4 | 78.3 | 2.8 |
| −2 2 10 | 1.7512 | 52.19 | 2 | 141.8 | 0.6 | 51.6 | 1.2 |
| 2 2 8 | 1.7510 | 52.20 | 2 | 143.9 | 0.7 | 52.4 | 1.2 |
| 0 2 17 | 1.7500 | 52.23 | 2 | 166.7 | 0.9 | 52.4 | 1.2 |
| 0 4 −2 | 1.7186 | 53.26 | 2 | 472.3 | 6.9 | 138.3 | 8.2 |
| 0 4 −1 | 1.7183 | 53.27 | 2 | 304.5 | 2.9 | 81.1 | 2.8 |
| 0 4 −3 | 1.7151 | 53.38 | 2 | 160.8 | 0.8 | 52.6 | 1.2 |
| 2 0 14 | 1.7146 | 53.39 | 2 | 427.7 | 5.6 | 116.1 | 5.7 |
| 2 0 −16 | 1.7145 | 53.39 | 2 | 430.5 | 5.7 | 117.0 | 5.8 |
| 1 0 21 | 1.5905 | 57.93 | 2 | 212.2 | 1.1 | 59.1 | 1.3 |
| 1 0 −22 | 1.5905 | 57.93 | 2 | 210.1 | 1.1 | 58.4 | 1.3 |
| 2 −2 14 | 1.5674 | 58.87 | 2 | 298.3 | 2.2 | 85.5 | 2.7 |
| 2 2 −16 | 1.5673 | 58.88 | 2 | 296.0 | 2.2 | 84.9 | 2.6 |
| 1 −4 8 | 1.5486 | 59.66 | 2 | 324.8 | 2.5 | 94.2 | 3.2 |
| 1 4 −9 | 1.5485 | 59.66 | 2 | 320.0 | 2.4 | 92.5 | 3.1 |
| −1 4 6 | 1.5452 | 59.80 | 2 | 395.3 | 3.7 | 115.8 | 4.8 |
| 1 4 5 | 1.5451 | 59.81 | 2 | 398.6 | 3.8 | 117.0 | 4.9 |
| −2 2 15 | 1.5430 | 59.90 | 2 | 442.7 | 4.6 | 131.8 | 6.2 |
| 2 2 13 | 1.5429 | 59.90 | 2 | 442.8 | 4.6 | 131.9 | 6.2 |
| 3 0 6 | 1.5403 | 60.01 | 2 | 461.7 | 5.0 | 139.6 | 6.9 |
| 3 0 −9 | 1.5403 | 60.01 | 2 | 461.6 | 5.0 | 139.4 | 6.9 |
| 1 −4 9 | 1.5280 | 60.55 | 2 | 356.4 | 2.9 | 106.4 | 4.0 |
| 1 4 −10 | 1.5279 | 60.55 | 2 | 360.6 | 3.0 | 107.8 | 4.1 |
| 1 0 22 | 1.5269 | 60.59 | 2 | 444.6 | 4.6 | 133.0 | 6.2 |
| 1 0 −23 | 1.5269 | 60.59 | 2 | 445.2 | 4.6 | 133.1 | 6.2 |
| 2 −2 15 | 1.5259 | 60.64 | 2 | 357.6 | 2.9 | 106.0 | 3.9 |
| 2 2 −17 | 1.5257 | 60.65 | 2 | 359.2 | 3.0 | 106.4 | 4.0 |
| −1 4 7 | 1.5242 | 60.71 | 2 | 261.1 | 1.6 | 76.6 | 2.0 |
| 1 4 6 | 1.5241 | 60.72 | 2 | 256.8 | 1.5 | 75.1 | 2.0 |
| −1 2 21 | 1.4538 | 63.99 | 2 | 210.8 | 0.9 | 69.4 | 1.6 |
| 1 2 20 | 1.4538 | 63.99 | 2 | 210.5 | 0.9 | 69.0 | 1.5 |
| 1 −2 22 | 1.4334 | 65.01 | 2 | 364.7 | 2.6 | 113.9 | 4.1 |
| 1 2 −23 | 1.4333 | 65.02 | 2 | 362.8 | 2.6 | 113.2 | 4.0 |
| 0 4 −16 | 1.4182 | 65.80 | 2 | 390.3 | 2.9 | 122.4 | 4.6 |
| 3 −2 6 | 1.4179 | 65.81 | 2 | 229.9 | 1.0 | 67.9 | 1.4 |
| 3 2 −9 | 1.4177 | 65.82 | 2 | 227.9 | 1.0 | 67.4 | 1.4 |
| 0 4 13 | 1.4128 | 66.08 | 2 | 486.0 | 4.5 | 156.6 | 7.6 |
| −3 2 8 | 1.4090 | 66.28 | 2 | 382.6 | 2.8 | 117.2 | 4.2 |
| 3 2 5 | 1.4089 | 66.29 | 2 | 384.0 | 2.8 | 117.7 | 4.3 |
| −1 2 22 | 1.4052 | 66.48 | 2 | 320.4 | 1.9 | 91.3 | 2.5 |
| 1 2 21 | 1.4052 | 66.49 | 2 | 322.8 | 2.0 | 92.5 | 2.6 |
| 2 −4 1 | 1.4048 | 66.51 | 2 | 344.5 | 2.2 | 106.9 | 3.5 |
| 2 −4 0 | 1.4046 | 66.51 | 2 | 275.7 | 1.4 | 83.6 | 2.1 |
| 2 4 −3 | 1.4046 | 66.52 | 2 | 345.5 | 2.2 | 107.0 | 3.5 |
| 2 4 −2 | 1.4044 | 66.53 | 2 | 274.1 | 1.4 | 83.4 | 2.1 |
| 3 −2 7 | 1.4024 | 66.63 | 2 | 368.3 | 2.5 | 116.7 | 4.2 |
| 3 2 −10 | 1.4023 | 66.64 | 2 | 370.7 | 2.6 | 117.6 | 4.2 |
| 0 4 −17 | 1.3868 | 67.49 | 2 | 224.2 | 0.9 | 66.3 | 1.3 |
| 1 −2 23 | 1.3859 | 67.53 | 2 | 228.3 | 0.9 | 67.0 | 1.3 |
| 1 2 −24 | 1.3858 | 67.54 | 2 | 230.6 | 1.0 | 68.0 | 1.4 |

### Limits

As a test, six supercells were drawn from the harmonic phonons' own distribution of displacements, with zero-point motion. This is the rms force that the harmonic constants miss in them, as a share of the whole, at the first of 100, 300 and 600 K where it passes 40%. The test's supercell is smaller than the phonons', and has harmonic constants of its own. A large share need not shift an element's mean frequency much.

| T (K) | All atoms of S3 | Cu | Se | Br | Rb |
| --- | --- | --- | --- | --- | --- |
| 600 | 56% | 65% | 46% | 51% | 51% |

Texture, absorption, anomalous scattering and diffuse scattering are left out. In S3 56% of the rms force at 600 K isn't harmonic, so its values at that temperature and above are rough. No separate long-range electric term is added to the phonons, so the splitting of longitudinal from transverse optical modes is missing at Γ and rough near it.

## Local structure and the atoms' vibrations of polymorph S3

The phonons here are calculated in the learned interatomic potential that was used for the structure search.

Total scattering and X-ray absorption fine structure see distances between atoms, blurred by vibration. Neighbours tend to move together, so the blur is less than their separate motions would give. For two atoms joined by the unit vector d, the mean square relative displacement is σ² = d·U₁·d + d·U₂·d − 2⟨(d·u₁)(d·u₂)⟩, where U is an atom's own mean square displacement and the last term is summed over all the phonons with their phases.

### Polymorph S3

The phonons are the learned potential's, from a supercell of 1332 atoms and a mesh of 16×12×2 wave vectors. Distances are those of its static structure, with no thermal expansion.

#### Near contacts

Each row is a set of contacts that symmetry makes equal, in the first shell of its two elements. Two elements are listed if their shortest distance is within 1.25 times the larger of their nearest-neighbour distances. A shell ends at the widest gap in their distances that begins within 1.35 times the shortest. σ² is in Å². The last column is the share of the two atoms' separate motion at 300 K that their moving together removes.

| Pair | Length (Å) | In the primitive cell | σ² at 20 K | σ² at 100 K | σ² at 200 K | σ² at 300 K | σ² at 450 K | σ² at 600 K | Correlation |
| --- | --- | --- | --- | --- | --- | --- | --- | --- | --- |
| Cu–Cu | 2.604 | 2 | 0.0040 | 0.0059 | 0.0100 | 0.0145 | 0.0214 | 0.0284 | 70% |
| Cu–Cu | 2.605 | 2 | 0.0039 | 0.0058 | 0.0099 | 0.0144 | 0.0213 | 0.0282 | 68% |
| Cu–Cu | 2.628 | 2 | 0.0040 | 0.0062 | 0.0106 | 0.0154 | 0.0228 | 0.0302 | 65% |
| Cu–Cu | 2.644 | 2 | 0.0043 | 0.0068 | 0.0119 | 0.0173 | 0.0256 | 0.0340 | 63% |
| Cu–Cu | 2.671 | 2 | 0.0045 | 0.0074 | 0.0131 | 0.0192 | 0.0284 | 0.0377 | 61% |
| Cu–Cu | 2.679 | 1 | 0.0054 | 0.0091 | 0.0164 | 0.0241 | 0.0359 | 0.0477 | 67% |
| Cu–Cu | 2.685 | 2 | 0.0049 | 0.0092 | 0.0167 | 0.0245 | 0.0364 | 0.0483 | 47% |
| Cu–Cu | 2.691 | 2 | 0.0050 | 0.0085 | 0.0151 | 0.0222 | 0.0329 | 0.0438 | 56% |
| Cu–Cu | 2.711 | 2 | 0.0051 | 0.0095 | 0.0173 | 0.0254 | 0.0378 | 0.0502 | 53% |
| Cu–Cu | 2.722 | 1 | 0.0051 | 0.0092 | 0.0167 | 0.0246 | 0.0365 | 0.0485 | 52% |
| Cu–Cu | 2.725 | 2 | 0.0055 | 0.0120 | 0.0223 | 0.0329 | 0.0490 | 0.0651 | 31% |
| Cu–Cu | 2.826 | 1 | 0.0074 | 0.0161 | 0.0303 | 0.0449 | 0.0670 | 0.0892 | 41% |
| Cu–Cu | 2.880 | 2 | 0.0053 | 0.0115 | 0.0212 | 0.0313 | 0.0467 | 0.0621 | 30% |
| Cu–Se | 2.294 | 2 | 0.0018 | 0.0020 | 0.0028 | 0.0037 | 0.0053 | 0.0069 | 88% |
| Cu–Se | 2.305 | 2 | 0.0019 | 0.0022 | 0.0030 | 0.0040 | 0.0058 | 0.0075 | 88% |
| Cu–Se | 2.345 | 2 | 0.0021 | 0.0024 | 0.0034 | 0.0046 | 0.0066 | 0.0087 | 85% |
| Cu–Se | 2.356 | 2 | 0.0022 | 0.0025 | 0.0036 | 0.0050 | 0.0072 | 0.0095 | 84% |
| Cu–Se | 2.357 | 2 | 0.0022 | 0.0026 | 0.0038 | 0.0053 | 0.0076 | 0.0100 | 86% |
| Cu–Se | 2.363 | 2 | 0.0023 | 0.0027 | 0.0039 | 0.0055 | 0.0079 | 0.0104 | 85% |
| Cu–Se | 2.371 | 2 | 0.0023 | 0.0027 | 0.0040 | 0.0056 | 0.0081 | 0.0106 | 87% |
| Cu–Se | 2.381 | 2 | 0.0024 | 0.0029 | 0.0043 | 0.0060 | 0.0087 | 0.0114 | 87% |
| Cu–Se | 2.791 | 2 | 0.0048 | 0.0096 | 0.0176 | 0.0259 | 0.0386 | 0.0513 | 29% |
| Cu–Br | 2.522 | 2 | 0.0033 | 0.0044 | 0.0072 | 0.0103 | 0.0151 | 0.0200 | 74% |
| Rb–Cu | 4.010 | 2 | 0.0056 | 0.0119 | 0.0223 | 0.0330 | 0.0492 | 0.0655 | 31% |
| Rb–Cu | 4.250 | 2 | 0.0065 | 0.0155 | 0.0295 | 0.0438 | 0.0654 | 0.0870 | 23% |
| Rb–Cu | 4.309 | 2 | 0.0056 | 0.0121 | 0.0227 | 0.0336 | 0.0501 | 0.0666 | 31% |
| Rb–Se | 3.461 | 2 | 0.0042 | 0.0084 | 0.0154 | 0.0227 | 0.0337 | 0.0448 | 46% |
| Rb–Se | 3.505 | 2 | 0.0044 | 0.0091 | 0.0169 | 0.0250 | 0.0372 | 0.0495 | 40% |
| Rb–Se | 3.726 | 2 | 0.0060 | 0.0152 | 0.0291 | 0.0432 | 0.0646 | 0.0860 | 24% |
| Rb–Br | 3.314 | 2 | 0.0041 | 0.0070 | 0.0126 | 0.0185 | 0.0274 | 0.0364 | 70% |
| Rb–Br | 3.369 | 2 | 0.0045 | 0.0082 | 0.0151 | 0.0222 | 0.0331 | 0.0440 | 60% |
| Rb–Br | 3.370 | 2 | 0.0045 | 0.0081 | 0.0148 | 0.0219 | 0.0325 | 0.0432 | 60% |
| Rb–Br | 3.393 | 2 | 0.0046 | 0.0086 | 0.0158 | 0.0233 | 0.0347 | 0.0461 | 60% |
| Rb–Br | 3.394 | 2 | 0.0047 | 0.0087 | 0.0161 | 0.0237 | 0.0353 | 0.0469 | 55% |
| Rb–Br | 3.397 | 2 | 0.0047 | 0.0086 | 0.0158 | 0.0234 | 0.0348 | 0.0462 | 56% |
| Rb–Br | 3.397 | 4 | 0.0046 | 0.0086 | 0.0157 | 0.0232 | 0.0345 | 0.0459 | 57% |
| Rb–Br | 3.397 | 4 | 0.0046 | 0.0086 | 0.0157 | 0.0232 | 0.0345 | 0.0458 | 57% |
| Rb–Br | 3.397 | 4 | 0.0046 | 0.0086 | 0.0157 | 0.0232 | 0.0345 | 0.0459 | 56% |
| Rb–Br | 3.398 | 2 | 0.0047 | 0.0086 | 0.0159 | 0.0234 | 0.0348 | 0.0463 | 56% |
| Rb–Br | 3.398 | 2 | 0.0047 | 0.0086 | 0.0158 | 0.0233 | 0.0347 | 0.0461 | 56% |
| Rb–Br | 3.401 | 2 | 0.0047 | 0.0088 | 0.0162 | 0.0238 | 0.0355 | 0.0472 | 58% |
| Rb–Br | 3.401 | 2 | 0.0047 | 0.0087 | 0.0159 | 0.0235 | 0.0350 | 0.0465 | 55% |
| Rb–Br | 3.409 | 2 | 0.0048 | 0.0090 | 0.0165 | 0.0244 | 0.0363 | 0.0483 | 58% |
| Rb–Br | 3.411 | 2 | 0.0048 | 0.0090 | 0.0167 | 0.0246 | 0.0366 | 0.0487 | 57% |
| Rb–Br | 3.411 | 2 | 0.0048 | 0.0090 | 0.0166 | 0.0245 | 0.0364 | 0.0485 | 56% |
| Rb–Br | 3.414 | 2 | 0.0048 | 0.0091 | 0.0168 | 0.0248 | 0.0370 | 0.0491 | 57% |
| Rb–Br | 3.416 | 2 | 0.0048 | 0.0092 | 0.0170 | 0.0251 | 0.0373 | 0.0496 | 57% |
| Rb–Br | 3.416 | 2 | 0.0048 | 0.0092 | 0.0169 | 0.0250 | 0.0373 | 0.0496 | 57% |
| Rb–Br | 3.418 | 2 | 0.0048 | 0.0092 | 0.0170 | 0.0252 | 0.0375 | 0.0498 | 57% |
| Rb–Br | 3.419 | 2 | 0.0049 | 0.0093 | 0.0172 | 0.0254 | 0.0378 | 0.0502 | 57% |
| Rb–Br | 3.420 | 2 | 0.0049 | 0.0093 | 0.0172 | 0.0254 | 0.0379 | 0.0504 | 57% |
| Rb–Br | 3.421 | 2 | 0.0049 | 0.0093 | 0.0173 | 0.0255 | 0.0380 | 0.0505 | 57% |
| Rb–Br | 3.422 | 2 | 0.0049 | 0.0094 | 0.0174 | 0.0257 | 0.0382 | 0.0509 | 56% |
| Rb–Br | 3.422 | 2 | 0.0048 | 0.0093 | 0.0172 | 0.0255 | 0.0379 | 0.0504 | 52% |
| Rb–Br | 3.422 | 2 | 0.0049 | 0.0094 | 0.0174 | 0.0257 | 0.0382 | 0.0509 | 57% |
| Rb–Br | 3.428 | 2 | 0.0049 | 0.0096 | 0.0178 | 0.0263 | 0.0392 | 0.0521 | 55% |
| Rb–Br | 3.430 | 2 | 0.0050 | 0.0098 | 0.0181 | 0.0268 | 0.0399 | 0.0531 | 56% |
| Rb–Br | 3.430 | 2 | 0.0050 | 0.0096 | 0.0178 | 0.0264 | 0.0393 | 0.0522 | 56% |
| Rb–Br | 3.452 | 2 | 0.0055 | 0.0113 | 0.0212 | 0.0315 | 0.0469 | 0.0624 | 54% |
| Rb–Br | 3.460 | 2 | 0.0053 | 0.0107 | 0.0200 | 0.0297 | 0.0442 | 0.0588 | 53% |

Where a shell is narrow, a measurement sees its thermal σ² and the static variance of its lengths added together. By kind, and split at any gap of over 0.2 Å, these are:

| Pair | Contacts in the primitive cell | Mean length (Å) | Static variance (Å²) | Thermal σ² at 20 K (Å²) | At 300 K | Range of lengths (Å) | Range of σ² at 300 K |
| --- | --- | --- | --- | --- | --- | --- | --- |
| Cu–Cu | 23 | 2.692 | 0.0060 | 0.0048 | 0.0229 | 2.604 to 2.880 | 0.0144 to 0.0449 |
| Cu–Se from 2.29 Å | 16 | 2.346 | 0.0008 | 0.0021 | 0.0050 | 2.294 to 2.381 | 0.0037 to 0.0060 |
| Cu–Se from 2.79 Å | 2 | 2.791 | 0.0000 | 0.0048 | 0.0259 | 2.791 to 2.791 | 0.0259 to 0.0259 |
| Cu–Br | 2 | 2.522 | 0.0000 | 0.0033 | 0.0103 | 2.522 to 2.522 | 0.0103 to 0.0103 |
| Rb–Cu from 4.01 Å | 2 | 4.010 | 0.0000 | 0.0056 | 0.0330 | 4.010 to 4.010 | 0.0330 to 0.0330 |
| Rb–Cu from 4.25 Å | 4 | 4.280 | 0.0009 | 0.0060 | 0.0387 | 4.250 to 4.309 | 0.0336 to 0.0438 |
| Rb–Se from 3.46 Å | 4 | 3.483 | 0.0005 | 0.0043 | 0.0238 | 3.461 to 3.505 | 0.0227 to 0.0250 |
| Rb–Se from 3.73 Å | 2 | 3.726 | 0.0000 | 0.0060 | 0.0432 | 3.726 to 3.726 | 0.0432 to 0.0432 |
| Rb–Br | 68 | 3.407 | 0.0006 | 0.0048 | 0.0245 | 3.314 to 3.460 | 0.0185 to 0.0315 |

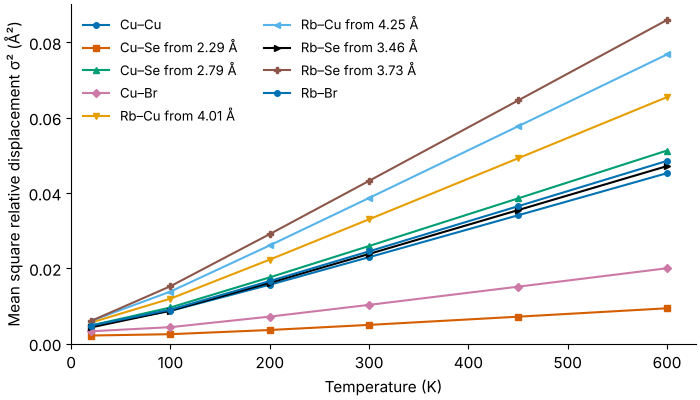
The mean σ² of each kind of near contact in S3. A stiff bond has a small value that rises slowly.

#### Pair distribution

Every pair within 13.5 Å adds a Gaussian of variance σ² at its distance. With ρᵢⱼ(r) the pairs of two elements per Å and per atom, each counted from both of its atoms, ρ the atoms per Å³ and w an element's weight, G(r) = Σ wᵢ·wⱼ·ρᵢⱼ(r)/(⟨w⟩²·r) − 4πr·ρ. Here ρ = 1/32.741. For X-rays w is taken as the atomic number, and for neutrons it is the natural element's scattering length in pymatgen's table. At 300 K, in 1/Å²:

| r (Å) | X-rays | neutrons |
| --- | --- | --- |
| 1.20 | −0.46 | −0.46 |
| 1.30 | −0.50 | −0.50 |
| 1.40 | −0.54 | −0.54 |
| 1.50 | −0.58 | −0.58 |
| 1.60 | −0.61 | −0.61 |
| 1.70 | −0.65 | −0.65 |
| 1.80 | −0.69 | −0.69 |
| 1.90 | −0.73 | −0.73 |
| 2.00 | −0.77 | −0.77 |
| 2.10 | −0.80 | −0.80 |
| 2.20 | −0.56 | −0.45 |
| 2.30 | 0.63 | 1.23 |
| 2.40 | 0.58 | 1.19 |
| 2.50 | −0.08 | 0.33 |
| 2.60 | −0.02 | 0.49 |
| 2.70 | −0.11 | 0.40 |
| 2.80 | −0.43 | −0.07 |
| 2.90 | −0.73 | −0.54 |
| 3.00 | −0.85 | −0.78 |
| 3.10 | −0.58 | −0.62 |
| 3.20 | 0.29 | 0.10 |
| 3.30 | 1.50 | 1.13 |
| 3.40 | 2.11 | 1.67 |
| 3.50 | 1.59 | 1.27 |
| 3.60 | 0.53 | 0.42 |
| 3.70 | −0.20 | −0.12 |
| 3.80 | −0.43 | −0.22 |
| 3.90 | −0.47 | −0.17 |
| 4.00 | −0.53 | −0.18 |
| 4.10 | −0.63 | −0.28 |
| 4.20 | −0.72 | −0.39 |
| 4.30 | −0.65 | −0.35 |
| 4.40 | −0.29 | −0.01 |
| 4.50 | 0.45 | 0.67 |
| 4.60 | 1.26 | 1.31 |
| 4.70 | 1.86 | 1.71 |
| 4.80 | 2.20 | 1.96 |
| 4.90 | 2.01 | 1.85 |
| 5.00 | 1.27 | 1.26 |
| 5.10 | 0.32 | 0.46 |
| 5.20 | −0.47 | −0.25 |
| 5.30 | −0.93 | −0.69 |
| 5.40 | −1.06 | −0.84 |
| 5.50 | −0.93 | −0.76 |
| 5.60 | −0.62 | −0.50 |
| 5.70 | −0.19 | −0.11 |
| 5.80 | 0.25 | 0.32 |
| 5.90 | 0.51 | 0.60 |
| 6.00 | 0.43 | 0.55 |
| 6.10 | 0.05 | 0.21 |
| 6.20 | −0.43 | −0.21 |
| 6.30 | −0.81 | −0.56 |
| 6.40 | −1.01 | −0.75 |
| 6.50 | −0.98 | −0.74 |
| 6.60 | −0.73 | −0.53 |
| 6.70 | −0.43 | −0.29 |
| 6.80 | −0.30 | −0.20 |
| 6.90 | −0.48 | −0.37 |
| 7.00 | −0.80 | −0.63 |
| 7.10 | −0.96 | −0.74 |
| 7.20 | −0.75 | −0.53 |
| 7.30 | −0.10 | 0.05 |
| 7.40 | 0.88 | 0.89 |
| 7.50 | 1.84 | 1.70 |
| 7.60 | 2.35 | 2.12 |
| 7.70 | 2.17 | 1.97 |
| 7.80 | 1.50 | 1.40 |
| 7.90 | 0.81 | 0.83 |
| 8.00 | 0.53 | 0.63 |

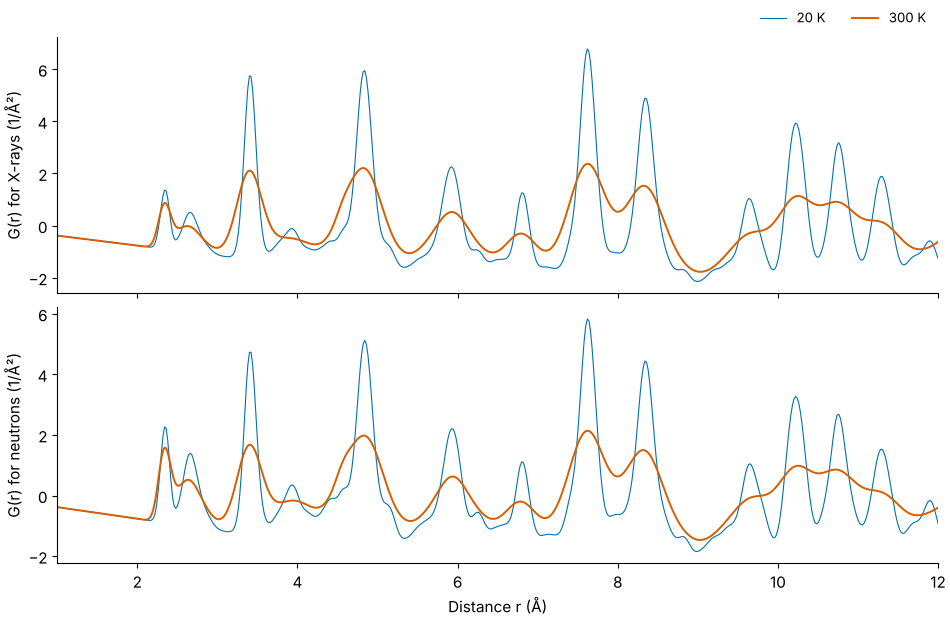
The reduced pair distribution function of S3 at 20 and 300 K, weighted for X-rays and for neutrons. The peaks' widths come from harmonic vibration alone, with no instrument's blur.

#### Kinetic energies and isotopes

An atom's kinetic energy K is half of its share of every mode's energy, and its mean force constant is its mass times its mean square angular frequency. K exceeds the classical 3kT/2 by an amount that, when hot, goes as the force constant over the mass, so among one element's sites the stiffest draws the heavy isotopes most. Modes too soft to count elsewhere are given their classical energy here. For a nominal isotope one unit heavier than the element's mean mass m, whether or not it has one, ln β = (K/kT − 3/2)/(m + 1), to first order in the mass. For the first site below at 300 K that is (40.491/25.852 − 1.5)/(63.55 + 1) = 1.03×10⁻³. Between two phases at equilibrium the difference of their 1000 ln β is the vibrational part of the fractionation, per thousand. In the heaviest elements the nucleus's size matters more.

| Element | Atoms | Nearest neighbour (Å) | K at 20 K (meV) | K at 300 K | K at 600 K | Force constant (N/m) | 1000 ln β at 300 K | At 600 K |
| --- | --- | --- | --- | --- | --- | --- | --- | --- |
| Cu | 2 | 2.345 | 12.481 | 40.491 | 78.424 | 88 | 1.03 | 0.26 |
| Cu | 2 | 2.357 | 11.862 | 40.386 | 78.371 | 83 | 0.96 | 0.24 |
| Cu | 2 | 2.294 | 12.910 | 40.751 | 78.561 | 102 | 1.18 | 0.30 |
| Cu | 2 | 2.371 | 11.746 | 40.313 | 78.334 | 79 | 0.92 | 0.23 |
| Se | 2 | 2.294 | 14.343 | 40.986 | 78.677 | 141 | 1.07 | 0.27 |
| Se | 2 | 2.305 | 14.697 | 41.046 | 78.707 | 145 | 1.10 | 0.28 |
| Br | 2 | 3.393 | 7.215 | 39.249 | 77.792 | 30 | 0.23 | 0.06 |
| Br | 2 | 3.397 | 7.190 | 39.246 | 77.790 | 30 | 0.22 | 0.06 |
| Br | 2 | 2.522 | 8.141 | 39.426 | 77.882 | 41 | 0.31 | 0.08 |
| Br | 2 | 3.397 | 7.170 | 39.243 | 77.789 | 30 | 0.22 | 0.06 |
| Br | 2 | 3.397 | 7.139 | 39.239 | 77.787 | 29 | 0.22 | 0.06 |
| Br | 2 | 3.370 | 7.093 | 39.233 | 77.784 | 29 | 0.22 | 0.05 |
| Rb | 2 | 3.397 | 7.049 | 39.229 | 77.782 | 31 | 0.20 | 0.05 |
| Rb | 2 | 3.397 | 7.105 | 39.237 | 77.786 | 31 | 0.21 | 0.05 |
| Rb | 2 | 3.314 | 7.263 | 39.264 | 77.799 | 33 | 0.22 | 0.05 |
| Rb | 2 | 3.397 | 7.075 | 39.233 | 77.784 | 31 | 0.20 | 0.05 |
| Rb | 2 | 3.370 | 6.683 | 39.182 | 77.758 | 27 | 0.18 | 0.05 |
| Rb | 2 | 3.397 | 6.991 | 39.221 | 77.778 | 30 | 0.20 | 0.05 |

### Limits

As a test, six supercells were drawn from the harmonic phonons' own distribution of displacements, with zero-point motion. This is the rms force that the harmonic constants miss in them, as a share of the whole, at the first of 100, 300 and 600 K where it passes 40%. The test's supercell is smaller than the phonons', and has harmonic constants of its own. A large share need not shift an element's mean frequency much.

| T (K) | All atoms of S3 | Cu | Se | Br | Rb |
| --- | --- | --- | --- | --- | --- |
| 600 | 56% | 65% | 46% | 51% | 51% |

The motion is harmonic, so the peaks are symmetric. These values have no error bar of their own. In S3 56% of the rms force at 600 K isn't harmonic, so its values at that temperature and above are rough. No separate long-range electric term is added to the phonons, so the splitting of longitudinal from transverse optical modes is missing at Γ and rough near it.

## Optical properties of Rb3Cu2SeBr3 in polymorph S3

It is one ordered structure, in space group P1.

#### Set-up

The cell has 36 atoms, and these vectors in Å, which fix the axes x, y and z and all fractional coordinates: a₁ = (4.8299, 0.0000, 0.0005); a₂ = (0.0005, 6.8238, 0.0068); a₃ = (2.4120, 2.6654, 35.8251). The ground state is that of r²SCAN+rVV10 in VASP, at 600 eV on a 4×3×1 mesh, with 304 valence electrons.

```
       N       E                     dE             d eps       ncg     rms          rms(c)
DAV:   1    -0.536578214492E+03   -0.53658E+03   -0.68014E-05  3120   0.216E-02    0.233E-01
DAV:   2    -0.536578213032E+03    0.14605E-05   -0.36207E-06  1912   0.259E-02    0.223E-01
DAV:   3    -0.536578216854E+03   -0.38226E-05   -0.21996E-05  2440   0.946E-02    0.238E-02
DAV:   4    -0.536578207529E+03    0.93253E-05   -0.92453E-06  2088   0.791E-02    0.141E-02
DAV:   5    -0.536578207249E+03    0.28036E-06   -0.57560E-06  1752   0.135E-02
   1 F= -.53657821E+03 E0= -.53657821E+03  d E =-.327191E-21
```

Its density was then held while many empty bands were found on other meshes. ε₂ is the sum of the squared dipoles of all the vertical transitions at each energy, broadened by Gaussians of 0.1 eV, since tetrahedra need too much memory in so large a cell. This treats electrons and holes as independent, so it has no excitons, no local fields and no transitions that need a phonon. These are the optical run's main settings.

```
ENCUT = 600
NBANDS = 479
ISMEAR = 0
SIGMA = 0.1
METAGGA = R2SCAN
LUSE_VDW = True
BPARAM = 11.95
CPARAM = 0.0093
ICHARG = 11
LOPTICS = True
OMEGAMAX = 120
NEDOS = 12001
CSHIFT = 1e-06
```

#### Convergence

Both meshes are moved off Γ by half a step, along each axis that has more than one point. A point that lies right on a light band's edge gives that edge too much weight. Here the edge isn't at Γ, so the mesh whose least direct gap is nearer the true one may overshoot, and the other fall short.

On the 6×4×1 mesh VASP's real part begins with the static tensor:

```
  frequency dependent      REAL DIELECTRIC FUNCTION (independent particle, no local field effects) density-density
     E(ev)        X           Y           Z
    0.000000    4.398765    4.275220    3.867438
```

On the 8×5×1 mesh VASP's real part begins with the static tensor:

```
  frequency dependent      REAL DIELECTRIC FUNCTION (independent particle, no local field effects) density-density
     E(ev)        X           Y           Z
    0.000000    4.571814    4.282246    3.867025
```

| Mesh | Distinct points | Bands | Complete to (eV) | Least direct gap (eV) | ε₁(0) along x | Along y | Along z | Mean |
| --- | --- | --- | --- | --- | --- | --- | --- | --- |
| 6×4×1 | 12 | 480 | 22.27 | 1.308 | 4.399 | 4.274 | 3.867 | 4.180 |
| 8×5×1 | 20 | 480 | 22.17 | 1.210 | 4.565 | 4.281 | 3.866 | 4.237 |

A run is complete up to its top band's lowest level, measured from the valence top. VASP rounds the number of bands up to suit its processors, so two meshes can have unlike numbers. The finer mesh is the one used from here on. As a check, the static limit was also summed directly from the dipoles at the mesh's points, as ε = 1 + (8π e²/V) Σ w r²/ΔE, where r² is the squared dipole as a mean over x, y and z, with e² = 14.400 eV Å, V = 1180.64 Å³ and w each point's weight with its spins. That gives 4.239, against 4.240 from VASP. Up to 20 eV, where both runs are complete, this sum is 4.067 on the coarser mesh and 4.126 on the finer. The table shows how this sum and the oscillator strengths build up with the transitions' energy.

| Up to (eV) | ε₁(0) so far | Electrons' worth of strength |
| --- | --- | --- |
| 2 | 1.419 | 0.82 |
| 3 | 1.817 | 3.10 |
| 4 | 2.148 | 6.51 |
| 5 | 2.371 | 10.31 |
| 6 | 2.552 | 15.04 |
| 7 | 2.800 | 24.11 |
| 8 | 3.109 | 38.95 |
| 9 | 3.274 | 49.05 |
| 10 | 3.467 | 64.19 |
| 12 | 3.722 | 89.41 |
| 14 | 3.823 | 103.84 |
| 16 | 3.940 | 127.02 |
| 18 | 4.025 | 147.78 |
| 20 | 4.126 | 178.44 |
| 22 | 4.188 | 201.59 |
| 24 | 4.211 | 212.19 |
| 26 | 4.222 | 218.01 |
| 28 | 4.229 | 222.42 |
| 30 | 4.235 | 226.09 |
| all | 4.239 | 229.66 |

A complete set of bands would give about the cell's 304 electrons, so 74 are missing, all in transitions above 22.17 eV. One electron's strength at the energy ΔE adds (4π e² ħ²/mV)/ΔE² = 1.17 eV²/ΔE² to the static permittivity. So the permittivity here is too low, by at most 74 × 1.17/22.17² = 0.18, and by less as far as those transitions lie higher.

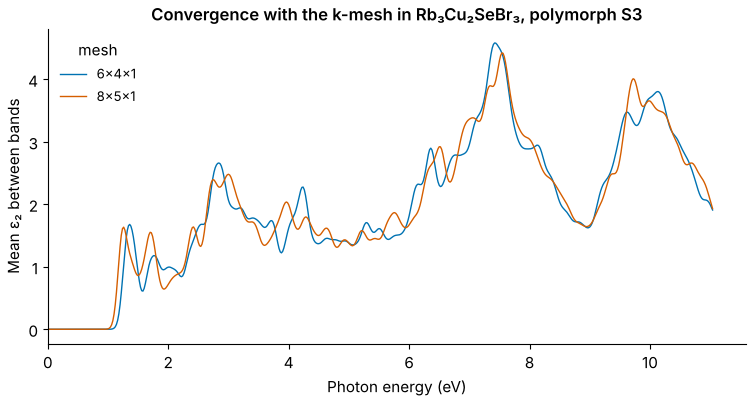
The mean ε₂ of transitions between bands on each k-mesh, as calculated, with no shift and no further smoothing.

#### The gap

The band edges were sought on the finer mesh and in a further run at the held density, at Γ and at the band edges' own points. These are VASP's levels in eV round the gap, where the edges and the least direct gap lie.

```
 k-point     2 :       0.0000    0.5000    0.0000
  band No.  band energies     occupation
    151       0.6068      2.00000
    152       1.1829      2.00000
    153       2.2309      0.00000
    154       3.2142      0.00000
 k-point     3 :       0.0000    0.0000    0.0000
  band No.  band energies     occupation
    151       0.6498      2.00000
    152       0.7667      2.00000
    153       1.9845      0.00000
    154       2.5800      0.00000
```

So r²SCAN+rVV10 has the valence top at (0, 0.5, 0) and the conduction bottom at Γ, and its gap is 1.9845 − 1.1829 = 0.802 eV. The least direct gap is 1.048 eV, at (0, 0.5, 0).

A semilocal functional tends to make gaps too narrow, so the levels were calculated again in the hybrid HSE06. A gap needs fewer k-points than a spectrum does. It was run at 500 eV on a 4×3×1 mesh, with the band edges' own points added at no weight where the mesh lacks them. r²SCAN was run first with the same settings and no rVV10, to give the starting orbitals and a gap to compare with.

```
 k-point     8 :       0.0000    0.5000    0.0000
  band No.  band energies     occupation
    151       0.6876      2.00000
    152       1.2568      2.00000
    153       2.3149      0.00000
    154       3.3047      0.00000
 k-point     1 :       0.0000    0.0000    0.0000
  band No.  band energies     occupation
    151       0.7231      2.00000
    152       0.8376      2.00000
    153       2.0845      0.00000
    154       2.6690      0.00000
```

Its gap is 2.0845 − 1.2568 = 0.828 eV, and its least direct gap among these few points 1.058 eV. The hybrid then took these settings and cycles.

```
ENCUT = 500
NBANDS = 168
GGA = PE
LHFCALC = True
HFSCREEN = 0.20787
PRECFOCK = Fast
```

```
       N       E                     dE             d eps       ncg     rms          rms(c)
DAV:   1    -0.160529186373E+03   -0.16053E+03   -0.41852E+00  4072   0.196E+01    0.161E+01
DAV:   2    -0.160635340339E+03   -0.10615E+00   -0.23536E+00  3368   0.947E+00    0.159E+01
DAV:   3    -0.160637515611E+03   -0.21753E-02   -0.32873E-01  4048   0.291E+00    0.118E+01
DAV:   4    -0.160637928633E+03   -0.41302E-03   -0.64484E-02  3160   0.101E+00    0.844E+00
DAV:   5    -0.160634585881E+03    0.33428E-02   -0.11489E-02  2952   0.614E-01    0.592E+00
DAV:   6    -0.160632801897E+03    0.17840E-02   -0.26289E-03  2352   0.263E-01    0.429E+00
DAV:   7    -0.160631854736E+03    0.94716E-03   -0.80283E-04  1592   0.150E-01    0.319E+00
DAV:   8    -0.160631339268E+03    0.51547E-03   -0.64544E-04  1608   0.141E-01    0.237E+00
DAV:   9    -0.160631082056E+03    0.25721E-03   -0.55918E-04  1560   0.137E-01
   1 F= -.16063108E+03 E0= -.16063108E+03  d E =-.143824E-18
```

These are its levels at every point that was run.

```
 k-point     1 :       0.0000    0.0000    0.0000
  band No.  band energies     occupation
    151      -0.0369      2.00000
    152       0.1794      2.00000
    153       2.0766      0.00000
    154       2.6783      0.00000
 k-point     2 :       0.2500    0.0000    0.0000
  band No.  band energies     occupation
    151      -0.3387      2.00000
    152       0.3682      2.00000
    153       2.5433      0.00000
    154       3.4115      0.00000
 k-point     3 :       0.5000    0.0000    0.0000
  band No.  band energies     occupation
    151      -0.4479      2.00000
    152       0.4706      2.00000
    153       2.5466      0.00000
    154       3.8798      0.00000
 k-point     4 :       0.0000    0.3333    0.0000
  band No.  band energies     occupation
    151      -0.1263      2.00000
    152       0.5320      2.00000
    153       2.2941      0.00000
    154       2.9653      0.00000
 k-point     5 :       0.2500    0.3333    0.0000
  band No.  band energies     occupation
    151       0.0139      2.00000
    152       0.1994      2.00000
    153       2.6806      0.00000
    154       3.3586      0.00000
 k-point     6 :       0.5000    0.3333    0.0000
  band No.  band energies     occupation
    151      -0.2833      2.00000
    152       0.2112      2.00000
    153       2.6777      0.00000
    154       3.3396      0.00000
 k-point     7 :      -0.2500    0.3333    0.0000
  band No.  band energies     occupation
    151       0.0182      2.00000
    152       0.1984      2.00000
    153       2.6803      0.00000
    154       3.3610      0.00000
 k-point     8 :       0.0000    0.5000    0.0000
  band No.  band energies     occupation
    151      -0.0916      2.00000
    152       0.5831      2.00000
    153       2.3310      0.00000
    154       3.3572      0.00000
```

The valence top lies at (0, 0.5, 0) and the conduction bottom at Γ, so the gap is 2.0766 − 0.5831 = 1.494 eV. Among these points the least direct gap is 1.748 eV, at (0, 0.5, 0). At the same settings the hybrid thus changes the gap by +0.666 eV. Those settings, with no rVV10, a lower cutoff and fewer points, take the gap from r²SCAN+rVV10's 0.802 to 0.828 eV, which no error bar here covers. Against the gap of the spectrum's own bands, HSE06's lies 1.4935 − 0.8016 = 0.6919 eV higher. Moving all their empty levels up by that puts their least direct gap at 1.048 + 0.692 = 1.74 eV.

For an error bar both were run again on a 3×2×1 mesh. First r²SCAN, then HSE06:

```
 k-point     3 :       0.0000    0.5000    0.0000
  band No.  band energies     occupation
    151       0.6427      2.00000
    152       1.2194      2.00000
    153       2.2734      0.00000
    154       3.2641      0.00000
 k-point     1 :       0.0000    0.0000    0.0000
  band No.  band energies     occupation
    151       0.6873      2.00000
    152       0.8046      2.00000
    153       2.0413      0.00000
    154       2.6295      0.00000
```

```
 k-point     3 :       0.0000    0.5000    0.0000
  band No.  band energies     occupation
    151      -0.0470      2.00000
    152       0.6257      2.00000
    153       2.3851      0.00000
    154       3.4103      0.00000
 k-point     1 :       0.0000    0.0000    0.0000
  band No.  band energies     occupation
    151       0.0104      2.00000
    152       0.2265      2.00000
    153       2.1346      0.00000
    154       2.7280      0.00000
```

Here the gaps are 2.0413 − 1.2194 = 0.822 eV and 2.1346 − 0.6257 = 1.509 eV, so the hybrid's change is +0.687 eV. HSE06's gaps on the two meshes differ by |1.4935 − 1.5089| = 0.0154 eV.

Heavy atoms' orbitals make up part of the band edges, so r²SCAN was also run with spinors and spin–orbit coupling, self-consistently on a 3×2×1 mesh with the band edges' own points added. These are the edges without the coupling, and then with it, where each level holds one electron.

```
 k-point     3 :       0.0000    0.5000    0.0000
  band No.  band energies     occupation
    151       0.1335      2.00000
    152       0.7102      2.00000
    153       1.7643      0.00000
    154       2.7549      0.00000
 k-point     1 :       0.0000    0.0000    0.0000
  band No.  band energies     occupation
    151       0.1780      2.00000
    152       0.2953      2.00000
    153       1.5321      0.00000
    154       2.1201      0.00000
```

```
 k-point     4 :       0.0000    0.5000    0.0000
  band No.  band energies     occupation
    301       0.1521      1.00000
    302       0.1521      1.00000
    303       0.7176      1.00000
    304       0.7176      1.00000
    305       1.7675      0.00000
    306       1.7675      0.00000
    307       2.7574      0.00000
    308       2.7574      0.00000
 k-point     1 :       0.0000    0.0000    0.0000
  band No.  band energies     occupation
    301       0.1871      1.00000
    302       0.1871      1.00000
    303       0.3065      1.00000
    304       0.3065      1.00000
    305       1.5344      0.00000
    306       1.5344      0.00000
    307       2.1235      0.00000
    308       2.1235      0.00000
```

The gap goes from 1.5321 − 0.7102 = 0.822 eV to 1.5344 − 0.7176 = 0.817 eV, a change of -0.005 eV. Added to HSE06's gap, that gives 1.49 eV. The spectrum below leaves the coupling out.

#### Which transitions are allowed

A transition's oscillator strength along an axis is f = ΔE |r|² / (ħ²/2m), with r the dipole between its two states, read from VASP's file WAVEDER. It is added up over degenerate levels, for one spin. ħ²/2m is 3.810 eV Å². Here and below, physical constants are CODATA's. V1 is the highest filled band and C1 the lowest empty one. Here a transition counts as allowed if f reaches 0.05 along some axis, as forbidden if it stays under 0.001, and as weak in between. These are the lowest at the points of the further run, among those from at most the 11 highest filled bands to at most the 7 lowest empty ones, with r²SCAN+rVV10's own energies.

At (0.062, 0.5, 0):

| ΔE (eV) | From | To | r² along x, y, z (Å²) | f along x | f along y | f along z | Kind |
| --- | --- | --- | --- | --- | --- | --- | --- |
| 1.210 | V1 (Cu d 66% and Se p 20%) | C1 (Cu d 41%, Cu p 25% and Se p 20%) | 5.7367, 0.0000, 0.0000 | 1.8222 | 0.0000 | 0.0000 | allowed |
| 1.651 | V2 (Cu d 69% and Se p 23%) | C1 (Cu d 41%, Cu p 25% and Se p 20%) | 0.0002, 0.3599, 0.1893 | 0.0001 | 0.1559 | 0.0820 | allowed |
| 1.789 | V3 (Cu d 71% and Se p 23%) | C1 (Cu d 41%, Cu p 25% and Se p 20%) | 0.4429, 0.0003, 0.0002 | 0.2080 | 0.0001 | 0.0001 | allowed |
| 1.889 | V4 (Cu d 72% and Se p 20%) | C1 (Cu d 41%, Cu p 25% and Se p 20%) | 0.0001, 0.3277, 0.1742 | 0.0000 | 0.1625 | 0.0864 | allowed |
| 2.027 | V5 (Cu d 66% and Se p 21%) | C1 (Cu d 41%, Cu p 25% and Se p 20%) | 0.1239, 0.0007, 0.0000 | 0.0659 | 0.0004 | 0.0000 | allowed |
| 2.114 | V6 (Cu d 76% and Se p 11%) | C1 (Cu d 41%, Cu p 25% and Se p 20%) | 0.0001, 0.0712, 0.3506 | 0.0001 | 0.0395 | 0.1945 | allowed |
| 2.159 | V1 (Cu d 66% and Se p 20%) | C2 (Cu p 38%, Cu d 33% and Se p 22%) | 0.9872, 0.0000, 0.0000 | 0.5593 | 0.0000 | 0.0000 | allowed |
| 2.472 | V7 (Cu d 83%) | C1 (Cu d 41%, Cu p 25% and Se p 20%) | 0.0001, 0.1480, 0.0084 | 0.0000 | 0.0960 | 0.0054 | allowed |
| 2.484 | V8 (Cu d 81% and Se p 11%) | C1 (Cu d 41%, Cu p 25% and Se p 20%) | 0.0147, 0.0006, 0.0001 | 0.0096 | 0.0004 | 0.0000 | weak |
| 2.598 | V1 (Cu d 66% and Se p 20%) | C3 (Cu d 32%, Cu p 31% and Se p 12%) | 0.0001, 0.2250, 0.0143 | 0.0001 | 0.1534 | 0.0097 | allowed |
| 2.599 | V2 (Cu d 69% and Se p 23%) | C2 (Cu p 38%, Cu d 33% and Se p 22%) | 0.0001, 0.0593, 0.0798 | 0.0000 | 0.0405 | 0.0544 | allowed |
| 2.613 | V9 (Cu d 89%) | C1 (Cu d 41%, Cu p 25% and Se p 20%) | 0.0000, 0.0828, 0.0549 | 0.0000 | 0.0568 | 0.0377 | allowed |

At (0, 0.5, 0):

| ΔE (eV) | From | To | r² along x, y, z (Å²) | f along x | f along y | f along z | Kind |
| --- | --- | --- | --- | --- | --- | --- | --- |
| 1.048 | V1 (Cu d 67% and Se p 20%) | C1 (Cu d 38%, Cu p 29% and Se p 18%) | 12.9061, 0.0000, 0.0000 | 3.5500 | 0.0000 | 0.0000 | allowed |
| 1.624 | V2 (Cu d 70% and Se p 22%) | C1 (Cu d 38%, Cu p 29% and Se p 18%) | 0.0027, 0.3180, 0.2435 | 0.0011 | 0.1356 | 0.1038 | allowed |
| 1.680 | V3 (Cu d 71% and Se p 23%) | C1 (Cu d 38%, Cu p 29% and Se p 18%) | 0.8178, 0.0008, 0.0002 | 0.3606 | 0.0004 | 0.0001 | allowed |
| 1.747 | V4 (Cu d 72% and Se p 20%) | C1 (Cu d 38%, Cu p 29% and Se p 18%) | 0.0003, 0.4826, 0.0574 | 0.0002 | 0.2212 | 0.0263 | allowed |
| 1.936 | V5 (Cu d 66% and Se p 21%) | C1 (Cu d 38%, Cu p 29% and Se p 18%) | 0.1699, 0.0010, 0.0000 | 0.0863 | 0.0005 | 0.0000 | allowed |
| 2.006 | V6 (Cu d 75% and Se p 12%) | C1 (Cu d 38%, Cu p 29% and Se p 18%) | 0.0001, 0.0372, 0.2955 | 0.0001 | 0.0196 | 0.1555 | allowed |
| 2.031 | V1 (Cu d 67% and Se p 20%) | C2 (Cu p 38%, Cu d 33% and Se p 22%) | 1.6296, 0.0000, 0.0000 | 0.8688 | 0.0000 | 0.0000 | allowed |
| 2.395 | V7 (Cu d 81% and Se p 11%) | C1 (Cu d 38%, Cu p 29% and Se p 18%) | 0.0172, 0.0025, 0.0002 | 0.0108 | 0.0016 | 0.0001 | weak |
| 2.401 | V8 (Cu d 83% and Se p 10%) | C1 (Cu d 38%, Cu p 29% and Se p 18%) | 0.0003, 0.1291, 0.0052 | 0.0002 | 0.0813 | 0.0033 | allowed |
| 2.488 | V1 (Cu d 67% and Se p 20%) | C3 (Cu d 32%, Cu p 27%, Cu s 12% and Se p 11%) | 0.0001, 0.2188, 0.0085 | 0.0001 | 0.1429 | 0.0056 | allowed |
| 2.518 | V9 (Cu d 89%) | C1 (Cu d 38%, Cu p 29% and Se p 18%) | 0.0000, 0.0827, 0.0405 | 0.0000 | 0.0547 | 0.0268 | allowed |
| 2.607 | V2 (Cu d 70% and Se p 22%) | C2 (Cu p 38%, Cu d 33% and Se p 22%) | 0.0023, 0.0767, 0.0078 | 0.0016 | 0.0525 | 0.0053 | allowed |

At Γ:

| ΔE (eV) | From | To | r² along x, y, z (Å²) | f along x | f along y | f along z | Kind |
| --- | --- | --- | --- | --- | --- | --- | --- |
| 1.218 | V1 (Cu d 64% and Se p 26%) | C1 (Cu p 58% and Cu d 25%) | 0.0004, 0.0146, 0.0032 | 0.0001 | 0.0047 | 0.0010 | weak |
| 1.335 | V2 (Cu d 66% and Se p 28%) | C1 (Cu p 58% and Cu d 25%) | 6.2301, 0.0000, 0.0001 | 2.1825 | 0.0000 | 0.0000 | allowed |
| 1.451 | V3 (Cu d 68% and Se p 27%) | C1 (Cu p 58% and Cu d 25%) | 0.0904, 0.0019, 0.0652 | 0.0344 | 0.0007 | 0.0248 | weak |
| 1.492 | V4 (Cu d 74% and Se p 18%) | C1 (Cu p 58% and Cu d 25%) | 5.2636, 0.0928, 0.0199 | 2.0613 | 0.0363 | 0.0078 | allowed |
| 1.505 | V5 (Cu d 71% and Se p 17%) | C1 (Cu p 58% and Cu d 25%) | 1.5571, 0.2851, 0.0967 | 0.6150 | 0.1126 | 0.0382 | allowed |
| 1.813 | V1 (Cu d 64% and Se p 26%) | C2 (Cu d 48%, Se p 24% and Cu p 13%) | 0.0000, 0.0738, 0.0002 | 0.0000 | 0.0351 | 0.0001 | weak |
| 1.823 | V6 (Cu d 71% and Se p 19%) | C1 (Cu p 58% and Cu d 25%) | 0.0005, 0.0251, 0.0371 | 0.0003 | 0.0120 | 0.0177 | weak |
| 1.874 | V7 (Cu d 62% and Se p 24%) | C1 (Cu p 58% and Cu d 25%) | 0.0007, 0.0012, 0.0000 | 0.0003 | 0.0006 | 0.0000 | forbidden |
| 1.930 | V2 (Cu d 66% and Se p 28%) | C2 (Cu d 48%, Se p 24% and Cu p 13%) | 0.1689, 0.0002, 0.0000 | 0.0856 | 0.0001 | 0.0000 | allowed |
| 2.037 | V8 (Cu d 85%) | C1 (Cu p 58% and Cu d 25%) | 0.0000, 0.9956, 0.0941 | 0.0000 | 0.5323 | 0.0503 | allowed |
| 2.046 | V3 (Cu d 68% and Se p 27%) | C2 (Cu d 48%, Se p 24% and Cu p 13%) | 0.0021, 0.0481, 0.0023 | 0.0011 | 0.0259 | 0.0012 | weak |
| 2.087 | V4 (Cu d 74% and Se p 18%) | C2 (Cu d 48%, Se p 24% and Cu p 13%) | 0.1317, 0.0074, 0.0585 | 0.0722 | 0.0040 | 0.0321 | allowed |

The lowest transition, at (0, 0.5, 0), goes from Cu d 67% and Se p 20% to Cu d 38%, Cu p 29% and Se p 18%. It is allowed, with f = 3.550 along x.

#### The spectrum

These are rows of VASP's imaginary part, every 0.1 eV and then every 0.5, on the 8×5×1 mesh, from just under the gap, before any shift.

```
  frequency dependent IMAGINARY DIELECTRIC FUNCTION (independent particle, no local field effects) density-density
     E(ev)      X         Y         Z
    0.800000    0.000000    0.000000    0.000000
    0.900000    0.000143    0.000002    0.000000
    1.000000    0.029590    0.000641    0.000027
    1.100000    0.881719    0.026613    0.001044
    1.200000    3.953811    0.220165    0.008549
    1.300000    3.020280    1.075950    0.056826
    1.400000    0.649530    2.382908    0.150544
    1.500000    1.021263    1.353306    0.160214
    1.600000    2.394764    0.837437    0.302083
    1.700000    3.299844    0.963944    0.386546
    1.800000    2.219365    0.776152    0.323781
    1.900000    0.763137    0.832768    0.405197
    2.000000    0.518870    0.898998    0.725089
    2.100000    0.722048    0.981201    0.841284
    2.200000    1.222985    0.964410    0.523280
    2.300000    1.550303    1.340088    0.615691
    2.400000    1.876576    2.033887    1.024591
    2.500000    1.311994    1.823861    0.977621
    2.600000    1.564908    1.821798    1.286756
    2.700000    2.602381    2.588520    1.589623
    2.800000    2.107922    3.076914    1.759274
    2.900000    1.864682    3.451657    1.705373
    3.000000    2.611646    3.143210    1.739596
    3.100000    2.624360    2.496959    1.576581
    3.200000    2.068569    2.473700    1.340434
    3.300000    1.723974    2.095406    1.404508
    3.400000    2.155861    1.736836    1.285065
    3.500000    2.128494    1.409692    1.071405
    3.600000    1.700684    1.292493    1.059300
    3.700000    1.636843    1.458646    1.281752
    3.800000    1.473254    1.676055    1.835815
    3.900000    1.515328    2.004881    2.265994
    4.000000    1.540753    2.256701    2.157592
    4.100000    1.097793    1.764804    2.097043
    4.200000    0.981723    1.604513    2.400120
    4.300000    1.065926    1.943074    2.375590
    4.400000    1.196383    1.558841    2.030612
    4.500000    1.431803    1.234556    1.881267
    4.600000    1.481176    1.201476    2.152024
    4.700000    1.271206    1.171193    2.068914
    4.800000    1.010540    1.091643    1.842684
    4.900000    1.048047    1.174731    2.003012
    5.000000    1.133806    1.066902    1.926262
    5.100000    1.186832    1.126404    1.815056
    5.200000    1.353195    1.352524    2.006416
    5.300000    1.223389    1.251631    1.916653
    5.400000    1.236779    1.333951    1.778366
    5.500000    1.211167    1.369776    1.727715
    5.600000    1.374477    1.472514    2.010788
    5.700000    1.771202    1.556986    2.142724
    5.800000    1.919733    1.624917    1.921148
    5.900000    1.690822    1.567302    1.730323
    6.000000    1.622650    1.668296    1.746840
    6.100000    1.688183    1.793520    1.912951
    6.200000    1.899230    1.983359    2.295616
    6.300000    2.209606    2.649518    2.679675
    6.400000    2.200278    2.957824    2.858759
    6.500000    2.609626    2.903321    3.251496
    6.600000    2.282778    2.589341    2.910309
    6.700000    2.293374    2.190249    2.616479
    6.800000    2.770807    2.534644    2.948869
    6.900000    3.020537    3.124211    3.469584
    7.000000    3.222331    3.507948    3.372153
    7.100000    3.235349    3.685543    3.141508
    7.200000    3.376858    3.537403    3.247225
    7.300000    3.897228    3.674687    3.927393
    7.400000    4.054424    3.558083    4.044236
    7.500000    4.335480    4.153946    4.417772
    7.600000    4.126109    4.239157    4.454253
    7.700000    3.406189    3.608612    3.918717
    7.800000    3.205322    3.193704    3.420821
    7.900000    3.038786    3.016411    3.234318
    8.000000    2.917702    2.949529    3.255663
    8.100000    2.776580    2.746303    3.030152
    8.200000    2.511879    2.577393    2.669279
    8.300000    2.296813    2.506416    2.526658
    8.400000    2.181972    2.322102    2.547918
    8.500000    2.028682    2.172610    2.394648
    8.600000    2.055302    1.967415    2.085382
    8.700000    1.834535    1.809195    1.854726
    8.800000    1.605379    1.753518    1.777732
    8.900000    1.537983    1.660635    1.771728
    9.000000    1.591073    1.689813    1.710542
    9.100000    1.814145    1.927629    1.773087
    9.200000    1.945058    2.246226    1.957610
    9.300000    2.161778    2.570839    2.367656
    9.400000    2.362119    2.717820    2.382971
    9.500000    2.700925    2.892554    2.566375
    9.600000    3.410525    3.517071    3.326780
    9.700000    3.956772    3.963356    4.020637
    9.800000    3.696749    3.726304    3.939540
    9.900000    3.579662    3.473619    3.658443
   10.000000    3.614791    3.851919    3.486327
   10.100000    3.429356    3.738379    3.412397
   10.200000    3.348230    3.660285    3.413425
   10.300000    3.286873    3.529303    3.205845
   10.400000    3.086357    3.120456    3.044957
   10.500000    2.826060    2.846769    2.892058
   10.600000    2.626854    2.605357    2.681098
   10.700000    2.658613    2.628557    2.696640
   10.800000    2.456157    2.577836    2.502196
   10.900000    2.273668    2.530209    2.255408
   11.000000    2.043502    2.200233    1.943733
   11.500000    1.277830    1.205041    1.300311
   12.000000    1.101799    1.038751    1.066012
   12.500000    1.163147    1.160594    1.100484
   13.000000    1.065110    0.995198    1.004115
   13.500000    1.091330    0.974589    1.019226
   14.000000    0.794326    0.764689    0.731671
   14.500000    0.791187    0.679433    0.730957
   15.000000    1.894958    1.937143    1.707234
   15.500000    2.070046    2.000980    1.981704
   16.000000    1.692599    1.682567    1.644691
   16.500000    1.339918    1.428515    1.344729
   17.000000    0.938025    0.844060    0.943885
   17.500000    0.768810    0.743942    0.763510
   18.000000    1.533326    1.605388    1.535229
   18.500000    1.947904    2.044891    1.933746
   19.000000    1.679654    1.522823    1.617160
   19.500000    1.070092    0.962546    1.091503
   20.000000    1.036450    0.867207    1.011670
   20.500000    1.315563    1.494873    1.324803
   21.000000    1.004589    1.016543    0.990188
   21.500000    0.765873    0.773299    0.752138
   22.000000    0.666833    0.686223    0.670011
```

Every transition under 30 eV was moved up by the 0.692 eV that brings the gap to HSE06's, with its dipole kept, and ε₁ was found again. That takes the mean static permittivity from 4.24 to 3.80, with principal values from 3.55 to 4.01.

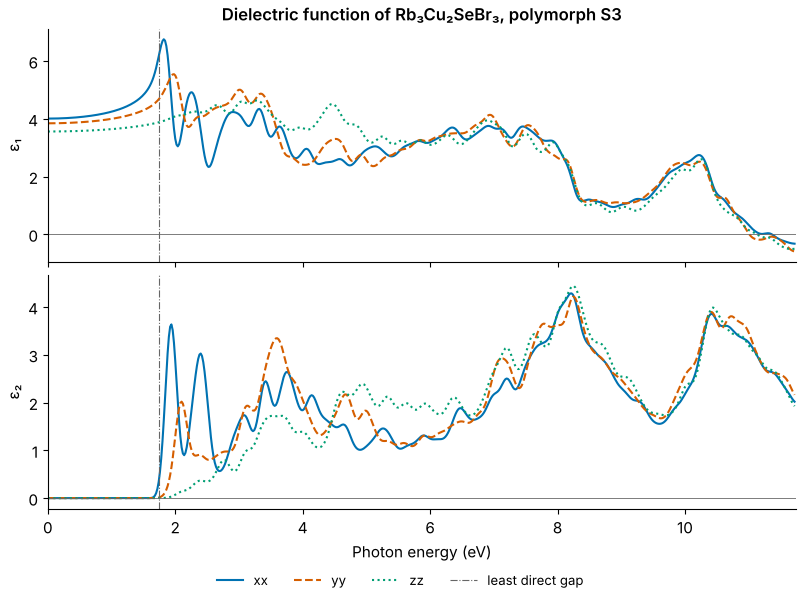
The real (top) and imaginary (bottom) diagonal parts of the dielectric tensor from independent transitions in r²SCAN+rVV10, moved up by 0.69 eV to HSE06's gap, smoothed by 0.05 eV.

The table gives the tensor that results, in the axes above, each value as a mean over 0.02 eV. The complex index is n + ik = √ε, the absorption coefficient is α = 4πk/λ, and the reflectance face on is |(√ε − 1)/(√ε + 1)|². In the table n, k and α are those of the mean of the tensor's diagonal, and R is the mean over its three principal polarisations.

| Energy (eV) | ε₁ xx | ε₁ yy | ε₁ zz | ε₁ xy | ε₁ xz | ε₁ yz | ε₂ xx | ε₂ yy | ε₂ zz | ε₂ xy | ε₂ xz | ε₂ yz | n | k | α (1/µm) | R (%) |
| --- | --- | --- | --- | --- | --- | --- | --- | --- | --- | --- | --- | --- | --- | --- | --- | --- |
| 0.0 | 4.01 | 3.84 | 3.56 | 0.00 | 0.00 | 0.04 | 0.00 | 0.00 | 0.00 | 0.00 | 0.00 | 0.00 | 1.950 | 0.000 | 0.00 | 10.4 |
| 0.5 | 4.06 | 3.88 | 3.58 | 0.00 | 0.00 | 0.04 | 0.00 | 0.00 | 0.00 | 0.00 | 0.00 | 0.00 | 1.959 | 0.000 | 0.00 | 10.5 |
| 0.8 | 4.15 | 3.94 | 3.61 | 0.00 | 0.00 | 0.04 | 0.00 | 0.00 | 0.00 | 0.00 | 0.00 | 0.00 | 1.974 | 0.000 | 0.00 | 10.7 |
| 0.9 | 4.19 | 3.96 | 3.62 | 0.00 | 0.00 | 0.04 | 0.00 | 0.00 | 0.00 | 0.00 | 0.00 | 0.00 | 1.981 | 0.000 | 0.00 | 10.8 |
| 1.0 | 4.24 | 4.00 | 3.64 | 0.00 | 0.00 | 0.04 | 0.00 | 0.00 | 0.00 | 0.00 | 0.00 | 0.00 | 1.990 | 0.000 | 0.00 | 10.9 |
| 1.1 | 4.31 | 4.03 | 3.66 | 0.00 | 0.00 | 0.04 | 0.00 | 0.00 | 0.00 | 0.00 | 0.00 | 0.00 | 2.000 | 0.000 | 0.00 | 11.1 |
| 1.2 | 4.39 | 4.08 | 3.68 | 0.00 | 0.00 | 0.04 | 0.00 | 0.00 | 0.00 | 0.00 | 0.00 | 0.00 | 2.013 | 0.000 | 0.00 | 11.3 |
| 1.3 | 4.49 | 4.14 | 3.71 | 0.00 | 0.00 | 0.03 | 0.00 | 0.00 | 0.00 | 0.00 | 0.00 | 0.00 | 2.028 | 0.000 | 0.00 | 11.5 |
| 1.4 | 4.63 | 4.20 | 3.73 | 0.00 | 0.00 | 0.03 | 0.00 | 0.00 | 0.00 | 0.00 | 0.00 | 0.00 | 2.047 | 0.000 | 0.00 | 11.8 |
| 1.5 | 4.81 | 4.29 | 3.77 | 0.00 | 0.00 | 0.02 | 0.00 | 0.00 | 0.00 | 0.00 | 0.00 | 0.00 | 2.071 | 0.000 | 0.00 | 12.1 |
| 1.6 | 5.10 | 4.40 | 3.81 | 0.00 | 0.00 | 0.02 | 0.00 | 0.00 | 0.00 | 0.00 | 0.00 | 0.00 | 2.106 | 0.000 | 0.00 | 12.6 |
| 1.7 | 5.67 | 4.56 | 3.85 | 0.00 | 0.00 | 0.00 | 0.00 | 0.00 | 0.00 | 0.00 | 0.00 | 0.00 | 2.167 | 0.000 | 0.00 | 13.5 |
| 1.8 | 6.93 | 4.84 | 3.91 | 0.01 | 0.00 | -0.04 | 0.88 | 0.03 | 0.00 | 0.00 | 0.00 | 0.00 | 2.287 | 0.066 | 1.21 | 15.1 |
| 1.9 | 6.15 | 5.32 | 3.99 | 0.01 | 0.00 | -0.12 | 3.92 | 0.26 | 0.01 | 0.01 | 0.00 | -0.04 | 2.290 | 0.305 | 5.87 | 16.6 |
| 2.0 | 2.73 | 5.73 | 4.09 | 0.00 | 0.00 | -0.20 | 3.04 | 1.26 | 0.07 | 0.01 | 0.00 | -0.27 | 2.075 | 0.351 | 7.12 | 15.0 |
| 2.1 | 3.45 | 4.46 | 4.12 | -0.01 | 0.00 | 0.17 | 0.70 | 2.31 | 0.15 | 0.01 | 0.00 | -0.52 | 2.020 | 0.261 | 5.55 | 12.5 |
| 2.2 | 4.92 | 3.53 | 4.19 | -0.01 | 0.00 | 0.47 | 1.14 | 1.29 | 0.17 | 0.00 | 0.00 | -0.21 | 2.063 | 0.209 | 4.67 | 12.6 |
| 2.3 | 4.94 | 4.02 | 4.27 | 0.00 | 0.01 | 0.36 | 2.39 | 0.82 | 0.30 | -0.01 | -0.01 | 0.00 | 2.118 | 0.276 | 6.44 | 13.7 |
| 2.4 | 3.63 | 4.07 | 4.20 | 0.01 | 0.01 | 0.36 | 3.31 | 0.95 | 0.39 | 0.00 | 0.01 | 0.01 | 2.028 | 0.382 | 9.29 | 13.9 |
| 2.5 | 2.12 | 4.15 | 4.26 | 0.00 | 0.00 | 0.35 | 2.14 | 0.77 | 0.33 | 0.01 | 0.01 | 0.15 | 1.894 | 0.285 | 7.22 | 11.8 |
| 2.6 | 2.64 | 4.35 | 4.45 | -0.01 | -0.01 | 0.28 | 0.71 | 0.84 | 0.42 | 0.00 | 0.01 | 0.25 | 1.960 | 0.167 | 4.41 | 10.7 |
| 2.7 | 3.49 | 4.43 | 4.49 | -0.01 | 0.00 | 0.14 | 0.52 | 0.94 | 0.73 | 0.00 | 0.00 | 0.35 | 2.041 | 0.179 | 4.90 | 12.0 |
| 2.8 | 4.09 | 4.47 | 4.18 | 0.00 | -0.01 | -0.12 | 0.74 | 0.99 | 0.83 | 0.00 | 0.01 | 0.30 | 2.071 | 0.206 | 5.84 | 12.6 |
| 2.9 | 4.26 | 4.69 | 4.22 | 0.00 | -0.01 | -0.16 | 1.26 | 0.96 | 0.52 | 0.00 | 0.00 | 0.01 | 2.107 | 0.216 | 6.36 | 13.2 |
| 3.0 | 4.19 | 5.11 | 4.61 | 0.00 | 0.00 | 0.00 | 1.57 | 1.38 | 0.65 | -0.01 | 0.00 | -0.05 | 2.171 | 0.276 | 8.40 | 14.4 |
| 3.1 | 3.81 | 4.77 | 4.55 | 0.00 | -0.01 | -0.02 | 1.85 | 2.02 | 1.03 | -0.01 | 0.00 | -0.03 | 2.127 | 0.384 | 12.05 | 14.4 |
| 3.2 | 3.74 | 4.44 | 4.52 | 0.00 | -0.01 | 0.01 | 1.30 | 1.82 | 0.99 | 0.00 | -0.01 | -0.17 | 2.083 | 0.328 | 10.65 | 13.4 |
| 3.3 | 4.50 | 4.89 | 4.69 | 0.00 | 0.00 | 0.20 | 1.65 | 1.90 | 1.33 | -0.01 | -0.02 | -0.21 | 2.197 | 0.370 | 12.36 | 15.2 |
| 3.4 | 3.96 | 4.82 | 4.44 | 0.02 | 0.01 | 0.33 | 2.65 | 2.68 | 1.63 | 0.00 | 0.00 | -0.12 | 2.167 | 0.536 | 18.46 | 16.1 |
| 3.5 | 3.18 | 4.35 | 4.16 | -0.01 | 0.01 | 0.49 | 2.04 | 3.16 | 1.74 | 0.02 | 0.00 | -0.03 | 2.052 | 0.564 | 20.00 | 14.8 |
| 3.6 | 3.78 | 3.56 | 3.98 | -0.01 | 0.01 | 0.50 | 1.90 | 3.42 | 1.70 | -0.01 | 0.00 | 0.40 | 2.027 | 0.577 | 21.04 | 14.7 |
| 3.7 | 3.64 | 2.77 | 3.80 | 0.02 | 0.01 | 0.02 | 2.62 | 3.06 | 1.75 | 0.00 | 0.01 | 0.40 | 1.951 | 0.635 | 23.80 | 14.7 |
| 3.8 | 2.81 | 2.70 | 3.55 | 0.01 | 0.00 | 0.14 | 2.63 | 2.50 | 1.54 | 0.02 | 0.01 | 0.15 | 1.841 | 0.604 | 23.27 | 13.0 |
| 3.9 | 2.57 | 2.55 | 3.68 | -0.01 | -0.01 | 0.15 | 2.05 | 2.42 | 1.34 | 0.01 | 0.01 | 0.32 | 1.795 | 0.540 | 21.33 | 11.8 |
| 4.0 | 2.88 | 2.40 | 3.70 | -0.01 | -0.01 | 0.04 | 1.73 | 2.04 | 1.42 | 0.00 | 0.00 | 0.34 | 1.795 | 0.483 | 19.57 | 11.0 |
| 4.1 | 3.00 | 2.41 | 3.59 | -0.01 | -0.01 | -0.16 | 2.17 | 1.71 | 1.26 | -0.01 | 0.00 | 0.28 | 1.796 | 0.477 | 19.81 | 11.0 |
| 4.2 | 2.41 | 2.59 | 3.79 | 0.00 | -0.01 | -0.14 | 2.08 | 1.38 | 1.05 | -0.01 | -0.01 | -0.01 | 1.765 | 0.427 | 18.17 | 10.3 |
| 4.3 | 2.46 | 2.98 | 4.11 | 0.01 | 0.00 | 0.16 | 1.69 | 1.29 | 1.05 | 0.00 | -0.01 | -0.05 | 1.822 | 0.369 | 16.10 | 10.3 |
| 4.4 | 2.50 | 3.21 | 4.47 | 0.00 | 0.01 | 0.27 | 1.62 | 1.47 | 1.31 | 0.01 | 0.00 | 0.14 | 1.882 | 0.389 | 17.35 | 11.2 |
| 4.5 | 2.53 | 3.32 | 4.54 | 0.00 | 0.00 | 0.27 | 1.47 | 1.69 | 1.87 | 0.01 | 0.00 | 0.37 | 1.912 | 0.439 | 20.04 | 11.7 |
| 4.6 | 2.66 | 3.26 | 4.14 | -0.01 | 0.00 | 0.00 | 1.53 | 2.06 | 2.27 | 0.00 | 0.00 | 0.55 | 1.902 | 0.513 | 23.93 | 12.3 |
| 4.7 | 2.36 | 2.74 | 3.80 | 0.00 | 0.01 | -0.27 | 1.51 | 2.24 | 2.16 | -0.02 | 0.00 | 0.35 | 1.806 | 0.546 | 26.01 | 11.7 |
| 4.8 | 2.43 | 2.44 | 3.83 | 0.02 | 0.00 | -0.20 | 1.09 | 1.73 | 2.14 | 0.00 | 0.01 | 0.12 | 1.766 | 0.468 | 22.77 | 10.2 |
| 4.9 | 2.73 | 2.85 | 3.68 | 0.00 | -0.01 | -0.02 | 0.98 | 1.64 | 2.41 | 0.01 | 0.01 | 0.15 | 1.816 | 0.462 | 22.92 | 10.7 |
| 5.0 | 2.95 | 2.55 | 3.25 | -0.01 | -0.02 | -0.13 | 1.08 | 1.92 | 2.35 | 0.01 | -0.01 | 0.33 | 1.779 | 0.501 | 25.39 | 10.9 |
| 5.1 | 3.05 | 2.31 | 3.14 | -0.01 | 0.00 | -0.27 | 1.21 | 1.54 | 2.02 | -0.01 | -0.01 | 0.18 | 1.744 | 0.456 | 23.58 | 10.0 |
| 5.2 | 3.03 | 2.46 | 3.37 | 0.00 | 0.00 | -0.19 | 1.43 | 1.21 | 1.87 | 0.00 | 0.00 | 0.08 | 1.770 | 0.425 | 22.39 | 9.8 |
| 5.3 | 2.79 | 2.71 | 3.38 | 0.00 | 0.00 | -0.19 | 1.47 | 1.20 | 2.16 | 0.00 | -0.01 | 0.11 | 1.778 | 0.453 | 24.35 | 10.2 |
| 5.4 | 2.66 | 2.71 | 3.06 | 0.00 | 0.01 | -0.17 | 1.25 | 1.16 | 2.05 | 0.00 | 0.01 | 0.06 | 1.731 | 0.429 | 23.49 | 9.4 |
| 5.5 | 2.84 | 2.91 | 3.22 | 0.00 | -0.01 | -0.22 | 1.01 | 1.10 | 1.84 | 0.00 | 0.02 | 0.08 | 1.768 | 0.372 | 20.71 | 9.3 |
| 5.6 | 3.06 | 2.94 | 3.24 | 0.00 | -0.02 | -0.23 | 1.07 | 1.18 | 2.02 | 0.00 | 0.00 | -0.07 | 1.800 | 0.396 | 22.45 | 10.0 |
| 5.7 | 3.12 | 3.03 | 3.08 | -0.01 | -0.01 | -0.07 | 1.13 | 1.07 | 1.92 | 0.00 | -0.02 | -0.08 | 1.795 | 0.382 | 22.05 | 9.9 |
| 5.8 | 3.25 | 3.28 | 3.24 | 0.00 | 0.01 | -0.07 | 1.20 | 1.14 | 1.81 | -0.01 | -0.01 | 0.02 | 1.844 | 0.375 | 22.07 | 10.4 |
| 5.9 | 3.18 | 3.24 | 3.24 | 0.01 | 0.01 | -0.12 | 1.35 | 1.35 | 2.02 | 0.01 | -0.01 | 0.00 | 1.844 | 0.427 | 25.55 | 10.9 |
| 6.0 | 3.17 | 3.23 | 3.06 | -0.01 | 0.01 | -0.10 | 1.22 | 1.25 | 1.90 | 0.00 | 0.00 | -0.05 | 1.821 | 0.400 | 24.30 | 10.4 |
| 6.1 | 3.30 | 3.39 | 3.16 | 0.00 | 0.00 | -0.07 | 1.24 | 1.34 | 1.77 | -0.01 | 0.01 | -0.04 | 1.853 | 0.391 | 24.16 | 10.7 |
| 6.2 | 3.43 | 3.41 | 3.37 | 0.01 | -0.01 | -0.06 | 1.21 | 1.39 | 1.74 | 0.00 | 0.00 | -0.06 | 1.884 | 0.384 | 24.10 | 11.0 |
| 6.3 | 3.69 | 3.49 | 3.47 | 0.00 | 0.00 | -0.01 | 1.39 | 1.49 | 2.04 | 0.01 | 0.00 | -0.07 | 1.932 | 0.425 | 27.12 | 12.0 |
| 6.4 | 3.70 | 3.50 | 3.20 | -0.01 | 0.00 | 0.02 | 1.80 | 1.56 | 2.14 | 0.00 | -0.01 | -0.03 | 1.922 | 0.477 | 30.92 | 12.4 |
| 6.5 | 3.32 | 3.48 | 3.08 | 0.00 | 0.02 | -0.02 | 1.92 | 1.63 | 1.90 | -0.01 | 0.00 | -0.03 | 1.878 | 0.483 | 31.82 | 11.8 |
| 6.6 | 3.27 | 3.56 | 3.30 | 0.01 | 0.00 | 0.05 | 1.67 | 1.55 | 1.72 | 0.00 | 0.03 | -0.08 | 1.888 | 0.435 | 29.11 | 11.5 |
| 6.7 | 3.46 | 3.79 | 3.59 | 0.00 | -0.04 | 0.12 | 1.63 | 1.67 | 1.74 | 0.00 | 0.01 | -0.01 | 1.949 | 0.432 | 29.31 | 12.2 |
| 6.8 | 3.60 | 3.85 | 3.85 | 0.00 | -0.04 | 0.11 | 1.70 | 1.81 | 1.96 | -0.01 | -0.04 | 0.06 | 1.993 | 0.457 | 31.50 | 13.0 |
| 6.9 | 3.80 | 4.15 | 3.98 | 0.01 | 0.03 | 0.13 | 1.92 | 2.03 | 2.32 | 0.00 | -0.06 | 0.09 | 2.058 | 0.509 | 35.58 | 14.3 |
| 7.0 | 3.65 | 4.10 | 3.84 | 0.00 | 0.06 | 0.12 | 2.21 | 2.68 | 2.68 | 0.02 | 0.01 | 0.21 | 2.060 | 0.613 | 43.48 | 15.4 |
| 7.1 | 3.69 | 3.58 | 3.75 | -0.02 | 0.03 | -0.02 | 2.24 | 2.96 | 2.89 | 0.00 | 0.04 | 0.28 | 2.029 | 0.664 | 47.81 | 15.6 |
| 7.2 | 3.49 | 3.22 | 3.36 | 0.01 | -0.02 | -0.12 | 2.61 | 2.90 | 3.25 | -0.01 | 0.04 | 0.22 | 1.975 | 0.739 | 53.96 | 16.0 |
| 7.3 | 3.27 | 2.95 | 2.93 | -0.01 | -0.03 | -0.16 | 2.25 | 2.55 | 2.87 | 0.00 | -0.01 | 0.18 | 1.875 | 0.682 | 50.43 | 14.2 |
| 7.4 | 3.74 | 3.34 | 3.29 | 0.01 | 0.00 | -0.19 | 2.34 | 2.20 | 2.63 | -0.01 | -0.01 | 0.13 | 1.957 | 0.611 | 45.83 | 14.2 |
| 7.5 | 3.71 | 3.83 | 3.55 | 0.00 | 0.01 | -0.19 | 2.80 | 2.60 | 3.00 | 0.01 | 0.00 | 0.13 | 2.041 | 0.686 | 52.12 | 16.0 |
| 7.6 | 3.57 | 3.72 | 3.25 | 0.00 | 0.00 | -0.31 | 3.03 | 3.14 | 3.48 | -0.02 | 0.01 | 0.10 | 2.035 | 0.791 | 60.95 | 17.3 |
| 7.7 | 3.34 | 3.49 | 2.83 | 0.03 | -0.02 | -0.31 | 3.22 | 3.53 | 3.35 | 0.00 | 0.01 | -0.09 | 1.985 | 0.848 | 66.20 | 17.6 |
| 7.8 | 3.22 | 2.97 | 2.86 | 0.01 | -0.02 | -0.18 | 3.25 | 3.70 | 3.14 | 0.04 | -0.03 | -0.18 | 1.941 | 0.866 | 68.46 | 17.4 |
| 7.9 | 3.27 | 2.79 | 3.24 | -0.04 | 0.02 | -0.06 | 3.40 | 3.53 | 3.28 | 0.02 | -0.04 | -0.14 | 1.963 | 0.867 | 69.41 | 17.6 |
| 8.0 | 3.09 | 2.63 | 3.06 | -0.02 | 0.04 | -0.06 | 3.91 | 3.66 | 3.96 | -0.04 | 0.02 | -0.07 | 1.970 | 0.976 | 79.12 | 19.4 |
| 8.1 | 2.62 | 2.61 | 2.65 | 0.02 | -0.01 | -0.07 | 4.06 | 3.58 | 4.06 | -0.02 | 0.01 | -0.10 | 1.914 | 1.019 | 83.68 | 19.7 |
| 8.2 | 2.15 | 2.46 | 2.32 | 0.02 | 0.01 | -0.04 | 4.36 | 4.19 | 4.44 | 0.01 | 0.00 | -0.08 | 1.900 | 1.140 | 94.76 | 21.7 |
| 8.3 | 1.25 | 1.49 | 1.48 | -0.01 | 0.00 | -0.03 | 4.07 | 4.20 | 4.42 | 0.01 | 0.02 | -0.11 | 1.712 | 1.234 | 103.82 | 22.9 |
| 8.4 | 1.12 | 1.10 | 1.01 | 0.02 | -0.01 | 0.04 | 3.36 | 3.58 | 3.88 | -0.01 | 0.01 | -0.07 | 1.556 | 1.158 | 98.60 | 20.9 |
| 8.5 | 1.23 | 1.13 | 0.98 | 0.00 | -0.01 | 0.00 | 3.20 | 3.17 | 3.40 | 0.03 | 0.01 | -0.03 | 1.510 | 1.079 | 92.92 | 19.1 |
| 8.6 | 1.13 | 1.20 | 1.11 | -0.01 | -0.03 | 0.02 | 3.03 | 3.01 | 3.24 | 0.00 | 0.00 | -0.06 | 1.492 | 1.038 | 90.44 | 18.1 |
| 8.7 | 1.10 | 1.14 | 0.98 | -0.01 | -0.01 | 0.03 | 2.91 | 2.94 | 3.24 | 0.01 | -0.02 | 0.00 | 1.464 | 1.036 | 91.31 | 18.0 |
| 8.8 | 0.97 | 1.06 | 0.76 | -0.01 | 0.01 | 0.03 | 2.76 | 2.72 | 3.00 | -0.01 | -0.01 | -0.02 | 1.398 | 1.012 | 90.24 | 17.5 |
| 8.9 | 0.92 | 1.12 | 0.78 | -0.01 | 0.00 | 0.02 | 2.48 | 2.57 | 2.65 | -0.01 | -0.01 | 0.04 | 1.356 | 0.947 | 85.44 | 15.9 |
| 9.0 | 1.04 | 1.08 | 0.96 | 0.01 | 0.03 | -0.02 | 2.30 | 2.49 | 2.52 | -0.02 | 0.00 | 0.01 | 1.355 | 0.900 | 82.06 | 14.7 |
| 9.1 | 1.06 | 1.07 | 0.94 | 0.02 | 0.01 | 0.00 | 2.17 | 2.31 | 2.55 | 0.01 | 0.03 | 0.00 | 1.337 | 0.875 | 80.72 | 14.1 |
| 9.2 | 1.21 | 1.10 | 0.80 | 0.00 | -0.02 | 0.02 | 2.02 | 2.16 | 2.37 | 0.01 | 0.01 | 0.01 | 1.313 | 0.831 | 77.46 | 13.1 |
| 9.3 | 1.22 | 1.19 | 0.85 | -0.01 | -0.01 | 0.01 | 2.05 | 1.96 | 2.06 | 0.00 | -0.02 | 0.05 | 1.301 | 0.778 | 73.31 | 11.9 |
| 9.4 | 1.19 | 1.35 | 1.04 | 0.00 | 0.02 | -0.02 | 1.81 | 1.80 | 1.85 | -0.01 | 0.00 | 0.06 | 1.298 | 0.701 | 66.80 | 10.1 |
| 9.5 | 1.42 | 1.55 | 1.30 | 0.01 | 0.00 | -0.04 | 1.59 | 1.75 | 1.77 | 0.00 | 0.01 | 0.06 | 1.350 | 0.632 | 60.82 | 8.8 |
| 9.6 | 1.71 | 1.76 | 1.45 | 0.00 | 0.00 | -0.06 | 1.54 | 1.65 | 1.76 | 0.00 | 0.00 | 0.06 | 1.409 | 0.587 | 57.07 | 8.4 |
| 9.7 | 2.02 | 2.10 | 1.66 | -0.01 | -0.01 | -0.10 | 1.61 | 1.70 | 1.71 | 0.01 | 0.01 | 0.05 | 1.496 | 0.559 | 55.00 | 8.6 |
| 9.8 | 2.21 | 2.38 | 1.94 | -0.01 | -0.02 | -0.11 | 1.83 | 1.95 | 1.78 | -0.01 | 0.01 | -0.01 | 1.587 | 0.584 | 58.05 | 9.8 |
| 9.9 | 2.31 | 2.47 | 2.22 | 0.00 | -0.02 | -0.07 | 1.95 | 2.27 | 1.99 | -0.01 | -0.02 | -0.02 | 1.651 | 0.627 | 62.92 | 11.0 |
| 10.0 | 2.48 | 2.47 | 2.24 | 0.01 | 0.01 | -0.09 | 2.18 | 2.59 | 2.38 | 0.00 | -0.01 | -0.01 | 1.700 | 0.702 | 71.13 | 12.6 |
| 10.1 | 2.54 | 2.35 | 2.18 | 0.00 | 0.00 | -0.09 | 2.37 | 2.72 | 2.38 | 0.00 | -0.02 | -0.04 | 1.701 | 0.732 | 74.95 | 13.1 |
| 10.2 | 2.79 | 2.54 | 2.58 | 0.00 | 0.02 | -0.07 | 2.76 | 2.93 | 2.61 | 0.00 | -0.03 | -0.05 | 1.797 | 0.770 | 79.64 | 14.6 |
| 10.3 | 2.66 | 2.45 | 2.62 | -0.01 | 0.05 | -0.08 | 3.46 | 3.56 | 3.40 | 0.00 | 0.01 | -0.07 | 1.857 | 0.935 | 97.58 | 17.8 |
| 10.4 | 1.95 | 1.82 | 1.94 | 0.00 | 0.00 | -0.04 | 3.95 | 3.98 | 4.04 | -0.02 | 0.04 | -0.10 | 1.779 | 1.122 | 118.31 | 20.8 |
| 10.5 | 1.34 | 1.19 | 1.17 | 0.01 | -0.01 | 0.00 | 3.68 | 3.69 | 3.91 | 0.01 | 0.01 | -0.07 | 1.611 | 1.167 | 124.18 | 21.2 |
| 10.6 | 1.26 | 1.35 | 0.90 | -0.01 | 0.00 | 0.00 | 3.59 | 3.50 | 3.65 | 0.01 | 0.00 | -0.03 | 1.571 | 1.140 | 122.42 | 20.6 |
| 10.7 | 0.92 | 1.07 | 0.70 | 0.00 | -0.01 | -0.02 | 3.60 | 3.86 | 3.47 | -0.02 | 0.02 | -0.03 | 1.526 | 1.195 | 129.59 | 21.9 |
| 10.8 | 0.70 | 0.64 | 0.63 | 0.02 | -0.02 | -0.03 | 3.42 | 3.73 | 3.42 | 0.01 | -0.01 | -0.05 | 1.456 | 1.210 | 132.42 | 22.3 |
| 10.9 | 0.56 | 0.41 | 0.37 | -0.01 | 0.01 | 0.00 | 3.35 | 3.66 | 3.41 | 0.01 | -0.02 | -0.08 | 1.405 | 1.237 | 136.61 | 23.1 |
| 11.0 | 0.31 | -0.01 | 0.12 | 0.00 | 0.01 | 0.03 | 3.28 | 3.50 | 3.19 | -0.01 | 0.01 | -0.05 | 1.316 | 1.261 | 140.62 | 24.3 |
| 11.1 | 0.10 | -0.18 | 0.06 | 0.00 | -0.02 | 0.02 | 3.06 | 3.09 | 3.04 | 0.02 | 0.02 | -0.02 | 1.236 | 1.239 | 139.41 | 24.4 |
| 11.2 | -0.02 | -0.20 | -0.12 | -0.02 | -0.03 | 0.01 | 2.80 | 2.82 | 2.86 | 0.00 | -0.02 | -0.01 | 1.164 | 1.212 | 137.64 | 24.3 |
| 11.3 | 0.07 | -0.10 | -0.08 | 0.00 | 0.00 | -0.01 | 2.63 | 2.60 | 2.68 | -0.02 | -0.03 | -0.01 | 1.139 | 1.156 | 132.45 | 23.0 |
| 11.4 | -0.06 | -0.08 | -0.20 | 0.02 | 0.02 | -0.02 | 2.64 | 2.63 | 2.69 | -0.01 | -0.02 | -0.03 | 1.128 | 1.177 | 135.99 | 23.7 |
| 11.5 | -0.20 | -0.20 | -0.41 | 0.02 | 0.02 | -0.01 | 2.44 | 2.58 | 2.48 | 0.01 | 0.01 | -0.05 | 1.059 | 1.180 | 137.53 | 24.8 |
| 11.6 | -0.27 | -0.41 | -0.50 | 0.01 | 0.00 | 0.03 | 2.26 | 2.51 | 2.24 | 0.02 | 0.01 | -0.05 | 0.994 | 1.176 | 138.21 | 25.8 |
| 11.7 | -0.33 | -0.61 | -0.51 | -0.02 | 0.00 | 0.04 | 2.02 | 2.16 | 1.92 | 0.02 | 0.00 | -0.01 | 0.896 | 1.136 | 134.67 | 26.6 |
| 12.0 | -0.18 | -0.39 | -0.24 | 0.02 | 0.00 | 0.00 | 1.61 | 1.62 | 1.49 | -0.02 | 0.00 | -0.02 | 0.814 | 0.966 | 117.55 | 23.0 |
| 12.5 | 0.25 | 0.20 | 0.19 | -0.01 | 0.01 | -0.03 | 1.18 | 0.99 | 1.06 | -0.01 | -0.01 | -0.03 | 0.808 | 0.665 | 84.19 | 13.0 |
| 13.0 | 0.60 | 0.54 | 0.46 | 0.00 | 0.00 | 0.00 | 1.07 | 1.18 | 1.11 | 0.00 | 0.01 | 0.00 | 0.941 | 0.594 | 78.23 | 8.7 |
| 13.5 | 0.66 | 0.52 | 0.55 | 0.00 | 0.02 | -0.01 | 1.09 | 0.93 | 1.07 | -0.01 | -0.01 | -0.01 | 0.938 | 0.550 | 75.32 | 7.6 |
| 14.0 | 0.84 | 0.67 | 0.69 | 0.01 | 0.01 | -0.01 | 1.14 | 1.00 | 1.06 | 0.00 | 0.00 | -0.02 | 1.008 | 0.529 | 75.02 | 6.5 |
| 14.5 | 0.76 | 0.79 | 0.75 | 0.00 | 0.00 | 0.01 | 0.85 | 0.82 | 0.83 | 0.00 | 0.01 | 0.01 | 0.974 | 0.426 | 62.59 | 4.5 |
| 15.0 | 1.16 | 1.10 | 1.07 | 0.00 | 0.00 | 0.03 | 0.75 | 0.80 | 0.71 | 0.00 | -0.01 | 0.00 | 1.106 | 0.340 | 51.73 | 2.8 |
| 15.5 | 1.83 | 1.91 | 1.74 | 0.00 | 0.01 | 0.00 | 1.28 | 1.19 | 1.22 | 0.00 | 0.00 | 0.03 | 1.419 | 0.433 | 68.00 | 6.0 |
| 16.0 | 1.12 | 1.04 | 1.09 | -0.01 | 0.00 | -0.02 | 2.14 | 1.84 | 2.02 | 0.01 | 0.00 | 0.03 | 1.295 | 0.771 | 125.04 | 11.6 |
| 16.5 | 0.54 | 0.65 | 0.62 | 0.00 | -0.01 | -0.01 | 1.69 | 1.54 | 1.66 | -0.01 | 0.01 | 0.01 | 1.083 | 0.753 | 125.90 | 11.7 |
| 17.0 | 0.26 | 0.39 | 0.38 | -0.01 | 0.00 | -0.02 | 1.48 | 1.49 | 1.43 | 0.00 | -0.02 | -0.03 | 0.962 | 0.763 | 131.44 | 13.2 |
| 17.5 | 0.29 | 0.24 | 0.34 | 0.00 | 0.01 | 0.01 | 1.00 | 0.97 | 0.98 | -0.01 | 0.01 | 0.00 | 0.812 | 0.608 | 107.81 | 11.1 |
| 18.0 | 0.63 | 0.67 | 0.72 | -0.01 | 0.00 | 0.01 | 0.78 | 0.76 | 0.77 | -0.01 | 0.00 | 0.01 | 0.921 | 0.419 | 76.42 | 4.7 |
| 18.5 | 1.24 | 1.36 | 1.25 | 0.01 | 0.00 | -0.03 | 1.11 | 1.09 | 1.12 | 0.00 | -0.01 | 0.02 | 1.220 | 0.453 | 84.97 | 5.0 |
| 19.0 | 0.88 | 0.99 | 0.91 | 0.00 | 0.00 | -0.03 | 1.70 | 1.84 | 1.78 | 0.00 | 0.00 | 0.00 | 1.210 | 0.733 | 141.11 | 10.7 |
| 19.5 | 0.19 | 0.06 | 0.22 | 0.00 | 0.00 | 0.00 | 1.75 | 1.69 | 1.76 | -0.01 | 0.00 | -0.01 | 0.974 | 0.891 | 176.11 | 17.0 |
| 20.0 | -0.08 | -0.32 | -0.16 | -0.03 | 0.01 | 0.01 | 1.38 | 1.64 | 1.36 | 0.00 | 0.00 | -0.04 | 0.802 | 0.912 | 184.82 | 21.3 |
| 20.5 | 0.15 | 0.15 | 0.16 | 0.01 | -0.02 | 0.01 | 0.96 | 0.83 | 0.92 | 0.01 | 0.00 | -0.01 | 0.731 | 0.618 | 128.50 | 13.5 |
| 21.0 | 0.34 | 0.55 | 0.36 | 0.01 | 0.01 | 0.00 | 1.01 | 1.15 | 0.92 | -0.01 | 0.01 | 0.00 | 0.872 | 0.589 | 125.28 | 9.6 |
| 21.5 | -0.31 | -0.25 | -0.32 | 0.01 | 0.00 | -0.02 | 1.38 | 1.27 | 1.30 | 0.00 | 0.01 | -0.01 | 0.725 | 0.906 | 197.43 | 23.6 |
| 22.0 | -0.11 | -0.09 | -0.06 | -0.01 | -0.01 | -0.03 | 0.68 | 0.73 | 0.73 | -0.01 | 0.00 | -0.01 | 0.562 | 0.636 | 141.78 | 21.0 |
| 22.5 | -0.16 | -0.16 | -0.13 | 0.01 | 0.01 | 0.00 | 0.95 | 0.90 | 0.91 | 0.00 | 0.00 | 0.00 | 0.624 | 0.735 | 167.62 | 21.5 |

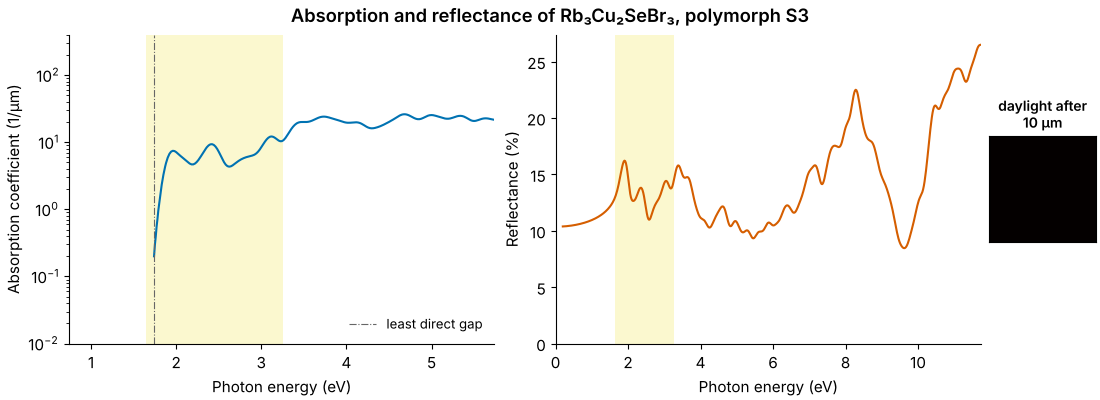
The absorption coefficient of the mean permittivity (left), and the reflectance face on as a mean over polarisations, smoothed by 0.05 eV (middle), moved up by 0.69 eV to HSE06's gap. Yellow marks the visible range. The square is the colour of daylight after 10 µm of the crystal, with no loss to reflection.

Daylight that has passed 10 µm of the crystal has the CIELAB coordinates L* 0, a* 1, b* 0, which is black. With no shift it has L* 0, a* 0, b* 0, which is black. Daylight and the eye are the CIE's standards, D65 and the observer of 1931.

These are the most prominent peaks of the mean ε₂ between bands below 12 eV, after smoothing by 0.1 eV. The shares are those of the transitions within 0.25 eV of each, by the shells on which they start and end.

| Energy (eV) | ε₂ | Largest shares |
| --- | --- | --- |
| 2.38 | 1.26 | Cu d → Cu d 26%, Cu d → Cu p 17% and Cu d → Se p 14% |
| 3.64 | 2.36 | Cu d → Cu d 27%, Cu d → Cu p 17% and Cu d → Se p 16% |
| 4.66 | 1.87 | Cu d → Cu d 18%, Cu d → Se p 15% and Cu d → Cu p 15% |
| 8.22 | 4.13 | Br p → Rb d 19% and Cu d → Rb d 8% |
| 10.46 | 3.76 | Br p → Rb d 32%, Cu d → Rb d 14% and Br p → Rb s 8% |

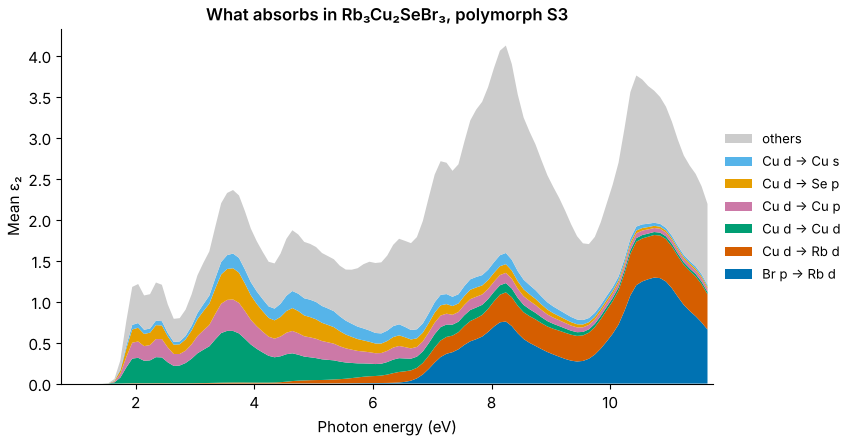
The mean ε₂, moved up by 0.69 eV to HSE06's gap, smoothed by 0.1 eV and split by the shells on which its transitions start and end. The shares are those at the coarser mesh's points, by the states' weights in the atoms' spheres.

#### Energy loss and films

A fast electron loses energy in proportion to −Im(1/ε), which peaks at a plasmon, where ε₁ passes through zero. A peak at which ε₁ stays far from zero comes from transitions between bands, and the main plasmon can lie above the range shown. Local fields, which are left out, move such peaks, and transitions above 30 eV count here only by their static part. The curve is highest near the end of its range, and isn't reliable there, since local fields can damp such a rise strongly and the calculated bands are running out.

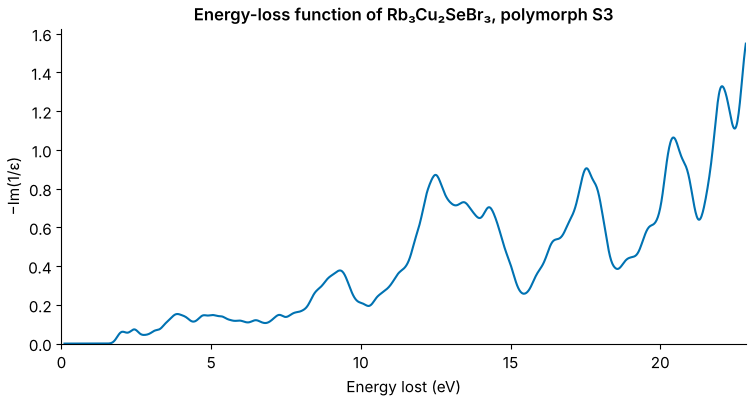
The loss function of the mean permittivity, as fast electrons would see it at small angles, moved up by 0.69 eV to HSE06's gap, smoothed by 0.1 eV.

| Peak (eV) | −Im(1/ε) | ε₁ there | ε₂ there |
| --- | --- | --- | --- |
| 9.30 | 0.38 | 1.09 | 2.02 |
| 12.50 | 0.87 | 0.21 | 1.07 |
| 17.54 | 0.91 | 0.33 | 0.94 |
| 20.44 | 1.06 | 0.09 | 0.90 |
| 22.06 | 1.33 | -0.04 | 0.73 |

A free-standing film of thickness d passes the share |(1 − r²) e^(iδ) / (1 − r² e^(2iδ))|² of the light, with r = (√ε − 1)/(√ε + 1) and δ = 2π √ε d/λ. The table gives it in %, for the mean permittivity.

| Wavelength (nm) | 50 nm | 200 nm | 1000 nm |
| --- | --- | --- | --- |
| 193 | 17.6 | 0.1 | 0.0 |
| 248 | 25.0 | 0.5 | 0.0 |
| 355 | 27.3 | 1.4 | 0.0 |
| 405 | 37.7 | 8.5 | 0.0 |
| 486 | 54.1 | 26.5 | 0.4 |
| 589 | 51.9 | 24.5 | 0.3 |
| 656 | 45.2 | 22.1 | 0.3 |
| 1064 | 84.9 | 78.4 | 80.6 |
| 1550 | 92.4 | 65.0 | 65.5 |
| 2500 | 97.0 | 73.3 | 66.6 |

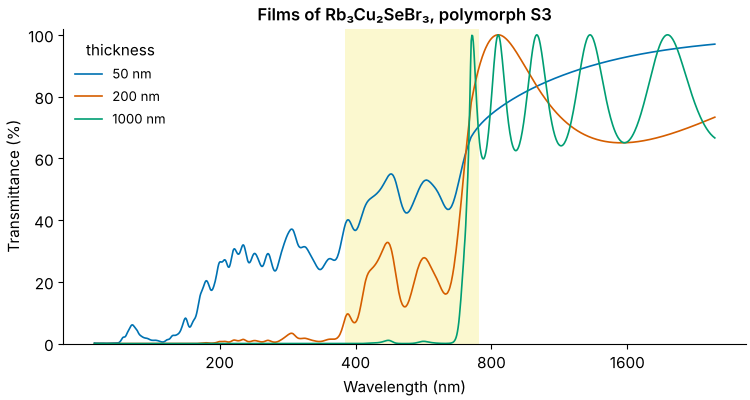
The transmittance of free-standing films of fine grains, with their interference fringes, moved up by 0.69 eV to HSE06's gap. Yellow marks the visible range.

#### Refractive index

Under the gap the principal indices are the roots of the tensor's eigenvalues, and the birefringence is the greatest less the least. The lattice's part, which lowers the index in the infrared, is left out.

| Wavelength (nm) | Least | Middle | Greatest | Mean | Birefringence |
| --- | --- | --- | --- | --- | --- |
| 1064 | 1.916 | 2.017 | 2.088 | 2.007 | 0.172 |
| 1550 | 1.899 | 1.985 | 2.036 | 1.973 | 0.138 |
| 2500 | 1.890 | 1.970 | 2.014 | 1.958 | 0.124 |
| 5000 | 1.886 | 1.964 | 2.004 | 1.951 | 0.118 |

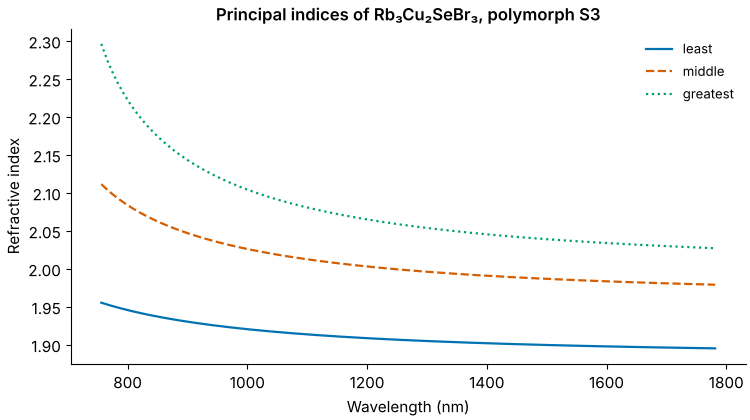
The three principal refractive indices where the crystal doesn't absorb by direct transitions, moved up by 0.69 eV to HSE06's gap. The lattice's part is left out.

Up to 1.30 eV the mean permittivity fits Sellmeier's form n² = 3.0033 + 0.7992 λ²/(λ² − 0.25317), with λ in µm, and misses by 3.0e-04 as a root mean square. From it come the group index, n − λ dn/dλ, and the dispersion of the group velocity, λ³/(2πc²) d²n/dλ². The lattice's part, which turns the dispersion negative in the infrared, is left out.

| Wavelength (nm) | Index | Group index | Dispersion (fs²/mm) |
| --- | --- | --- | --- |
| 1064 | 2.008 | 2.156 | 1135 |
| 1550 | 1.974 | 2.027 | 504 |
| 2500 | 1.959 | 1.977 | 251 |

#### Excitons

The gap is indirect, so this is the exciton between the two band edges, and not the one that light makes directly. The band structure's run gave the edges' curvatures along x, y and z, as inverse masses in units of the free electron's: 3.328, 0.556, 0.000 for holes and 4.934, 1.543, 0.000 for electrons. Their means are 1.295 and 2.159, so the reduced mass is μ = 1/(1.295 + 2.159) = 0.290. With the electronic permittivity ε = 3.80, the hydrogen model binds an exciton by 13.606 eV × μ/ε² = 273 meV, at a radius of 0.529 Å × ε/μ = 6.9 Å. That radius is under 8 Å, the least at which the model is trusted here, so the number only says that the exciton is tightly bound.

#### As a solar absorber

A film of thickness d with a mirror behind it absorbs the share 1 − exp(−2αd) of each energy in the standard spectrum AM1.5G (ASTM G173, 1000 W/m²), which gives its short-circuit current J. Its dark current is taken as the emission of a perfect absorber with its gap of 1.4935 eV, without spin–orbit coupling, at 300 K: J₀ = 2πq (kT)³ (x² + 2x + 2) exp(−x)/(h³c²) = 7.69e-20 mA/cm², with q the electron's charge and x the gap over kT. So a weak edge lowers the current, and isn't allowed to raise the open-circuit voltage, V = kT ln(J/J₀ + 1)/q. The efficiency is the greatest power on the diode's curve, J × V × the fill factor, over the sunlight's. All the sunlight above the gap would give 29.2 mA/cm² and 32.2%, which is Shockley and Queisser's limit. Defects, reflection and transport are left out.

| Thickness (nm) | J (mA/cm²) | Share of the light above the gap (%) | V (V) | Fill factor | Efficiency (%) |
| --- | --- | --- | --- | --- | --- |
| 50 | 9.22 | 32 | 1.195 | 0.897 | 9.9 |
| 100 | 13.83 | 47 | 1.206 | 0.898 | 15.0 |
| 200 | 17.78 | 61 | 1.212 | 0.898 | 19.4 |
| 500 | 20.12 | 69 | 1.215 | 0.899 | 22.0 |
| 1000 | 20.72 | 71 | 1.216 | 0.899 | 22.6 |
| 2000 | 21.09 | 72 | 1.217 | 0.899 | 23.1 |
| 5000 | 21.33 | 73 | 1.217 | 0.899 | 23.3 |

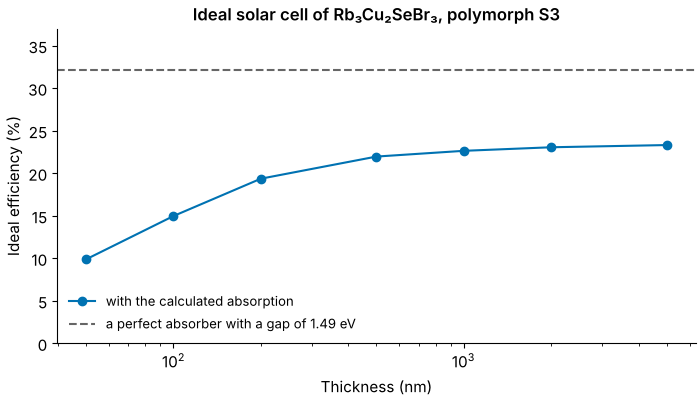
An ideal solar cell's efficiency against the film's thickness, with two passes of the light and a perfect absorber's dark current.

#### Error bars

Each value was found again from the coarser mesh's spectrum, and with the gap raised by its own error bar. Its error bar is the root of the sum of the two changes' squares. That covers the sampling of the Brillouin zone alone, and not along a₃, where both meshes have the same count. The last column has each value with r²SCAN+rVV10's own gap, and so shows how much it hangs on the functional. Neither covers excitons, local fields or the lattice's motion.

|  | Finer mesh | Coarser mesh | Gap raised by its error bar | ± | With no shift |
| --- | --- | --- | --- | --- | --- |
| Mean electronic permittivity after the shift | 3.802 | 3.767 | 3.794 | 0.036 | 4.237 |
| Least principal permittivity | 3.553 | 3.553 | 3.547 | 0.006 | 3.862 |
| Greatest principal permittivity | 4.006 | 3.901 | 3.996 | 0.105 | 4.565 |
| Mean index at 1064 nm | 2.0068 | 1.9925 | 2.0037 | 0.0146 | – |
| Birefringence at 1064 nm without local fields | 0.1723 | 0.1304 | 0.1699 | 0.0420 | – |
| Energy at which absorption first reaches 1 per µm (eV) | 1.792 | 1.869 | 1.807 | 0.079 | 1.122 |
| Absorption 0.5 eV above the least direct gap (1/µm) | 5.04 | 3.70 | 5.09 | 1.34 | 3.41 |
| Absorption 1 eV above the least direct gap (1/µm) | 5.34 | 6.73 | 5.37 | 1.40 | 3.91 |
| Ideal solar efficiency of a 500 nm film (%) | 21.96 | 19.74 | 21.77 | 2.23 | 20.38 |
| Ideal solar efficiency of a 2 µm film (%) | 23.06 | 21.18 | 22.83 | 1.89 | 21.33 |
| Solar limit of a perfect absorber with the same gap (%) | 32.16 | 32.16 | 32.00 | 0.16 | 25.97 |
| Reflectance at 589 nm (%) | 12.53 | 13.50 | 12.46 | 0.98 | 13.13 |

The error bar of HSE06's gaps is the 0.0154 eV between its two meshes, and covers the mesh alone.

#### Limits

The least gap is 0.25 eV under the least direct one, and absorption between the two, which needs a phonon, is left out.

The shift rests on HSE06. Another hybrid can give another gap, which the error bars don't cover.

The exciton's radius is too small for the hydrogen model, so its binding is only a rough size.

Local fields differ between the axes, so they can change the birefringence by far more than its error bar here. A self-consistent response to a field includes them, and this spectrum doesn't.

Gaussians at a few k-points give the absorption just above the edge as separate bumps, and what they spill under the least direct gap is cut from ε₂ but kept in ε₁. So the onset and any thin film's efficiency are rough.



## Carrier masses of Rb3Cu2SeBr3 (S3)

The bands are VASP's, in r²SCAN, with a Hubbard U where the polymorph has one.

The values are those of state S3, which stands for the polymorph.

### The bands

The cell, in Å, is the one relaxed in r²SCAN+rVV10, with 36 atoms. Tensors below are in its Cartesian frame, directions in square brackets are the nearest short multiples of its vectors, within 8°, and k-points are fractions of its reciprocal vectors.

```
    4.8299     0.0000     0.0005
    0.0005     6.8238     0.0068
    2.4120     2.6654    35.8251
```

The density was found in r²SCAN without spin–orbit coupling, in VASP, with plane waves to 500 eV on a 5×4×2 mesh. rVV10, which serves the forces, is left out.

VASP printed these iterations, with the energy, its change and the residuals:

```
       N       E                     dE             d eps       ncg     rms          rms(c)
DAV:   1    -0.546612226176E+03   -0.54661E+03   -0.85254E+00 12990   0.206E+01    0.730E+01
DAV:   2    -0.546386966752E+03    0.22526E+00   -0.37297E+00 12075   0.830E+00    0.201E+01
DAV:   3    -0.546262783854E+03    0.12418E+00   -0.39521E-01 12690   0.434E+00    0.148E+01
DAV:   4    -0.546207250952E+03    0.55533E-01   -0.15888E-01 13815   0.263E+00    0.768E+00
DAV:   5    -0.546158642647E+03    0.48608E-01   -0.59692E-02 13665   0.222E+00    0.428E+00
DAV:   6    -0.546100290934E+03    0.58352E-01   -0.91464E-02 13800   0.275E+00    0.149E+00
DAV:   7    -0.546105985702E+03   -0.56948E-02   -0.67543E-02 10080   0.772E-01    0.845E-01
DAV:   8    -0.546103326176E+03    0.26595E-02   -0.70140E-03 13425   0.486E-01    0.577E-01
DAV:   9    -0.546101749989E+03    0.15762E-02   -0.22211E-03 13455   0.384E-01    0.803E-01
DAV:  10    -0.546100624488E+03    0.11255E-02   -0.99508E-04 13290   0.307E-01    0.505E-01
DAV:  11    -0.546099833336E+03    0.79115E-03   -0.13635E-03 12780   0.376E-01    0.118E-01
DAV:  12    -0.546099779722E+03    0.53615E-04   -0.17771E-03 12600   0.259E-01    0.209E-01
DAV:  13    -0.546099850619E+03   -0.70898E-04   -0.74481E-04  9015   0.788E-02    0.136E-01
DAV:  14    -0.546099854658E+03   -0.40385E-05   -0.34069E-05  5565   0.246E-02
   1 F= -.54609985E+03 E0= -.54609985E+03  d E =-.388498E-17
```

Transport needs the bands' slopes within a few kT of each edge, which a uniform mesh smooths over where a valley is narrow. So the levels were found on an 8×6×2 mesh, and its spacing was then halved, up to three times, wherever a band bends sharply near an edge. That gave 100 distinct k-points, 52 of them on the uniform mesh. 7 valence and 3 conduction bands come within 1.2 eV of the edges, and BoltzTraP2 fitted each by a Fourier series that reaches 132 Å in real space. The density, the levels and the fit took 1701 s on 60 CPUs (AMD EPYC).

These are the levels in eV that VASP returned at those k-points, beginning with the nearest to either edge. V1 is the highest valence level and C1 the lowest conduction level.

| k | V3 | V2 | V1 | C1 | C2 | C3 |
| --- | --- | --- | --- | --- | --- | --- |
| (0, 0.5, 0) | 0.5761 | 0.6323 | 1.2088 | 2.2662 | 3.2564 | 3.7253 |
| (0, 0.5, 0.5) | 0.5761 | 0.6323 | 1.2088 | 2.2662 | 3.2564 | 3.7252 |
| (0, 0.5, 0.25) | 0.5761 | 0.6323 | 1.2088 | 2.2662 | 3.2564 | 3.7252 |
| (0, 0, 0) | 0.5590 | 0.6760 | 0.7925 | 2.0346 | 2.6203 | 3.1581 |
| (0, 0, 0.5) | 0.5590 | 0.6760 | 0.7925 | 2.0346 | 2.6203 | 3.1581 |
| (0, 0, 0.25) | 0.5590 | 0.6760 | 0.7925 | 2.0346 | 2.6203 | 3.1581 |
| (0, 0.417, 0) | 0.5645 | 0.6312 | 1.1963 | 2.2571 | 3.1345 | 3.7296 |
| (0, 0.417, 0.25) | 0.5645 | 0.6312 | 1.1963 | 2.2571 | 3.1345 | 3.7296 |
| (0, 0.417, 0.5) | 0.5645 | 0.6312 | 1.1963 | 2.2571 | 3.1345 | 3.7296 |
| (0, 0.417, −0.25) | 0.5645 | 0.6312 | 1.1963 | 2.2571 | 3.1345 | 3.7296 |
| (0, 0.083, 0) | 0.5754 | 0.5977 | 0.8797 | 2.0676 | 2.5969 | 3.2297 |
| (0, 0.083, 0.25) | 0.5754 | 0.5977 | 0.8797 | 2.0676 | 2.5969 | 3.2298 |
| (0, 0.083, 0.5) | 0.5754 | 0.5977 | 0.8797 | 2.0676 | 2.5969 | 3.2298 |
| (0, 0.083, −0.25) | 0.5754 | 0.5977 | 0.8797 | 2.0676 | 2.5969 | 3.2297 |
| (0, 0.333, 0) | 0.5337 | 0.6298 | 1.1574 | 2.2353 | 2.9009 | 3.7066 |
| (0, 0.333, 0.5) | 0.5337 | 0.6298 | 1.1574 | 2.2353 | 2.9009 | 3.7066 |
| (0.062, 0.5, 0) | 0.5524 | 0.6915 | 1.1325 | 2.3502 | 3.3057 | 3.7558 |
| (0.062, 0.5, 0.25) | 0.5524 | 0.6915 | 1.1325 | 2.3502 | 3.3057 | 3.7558 |
| (0.062, 0.5, 0.5) | 0.5524 | 0.6915 | 1.1325 | 2.3502 | 3.3057 | 3.7558 |
| (0.062, 0.5, −0.25) | 0.5524 | 0.6915 | 1.1325 | 2.3502 | 3.3057 | 3.7558 |
| (0.062, 0.417, 0) | 0.5565 | 0.6825 | 1.1224 | 2.3414 | 3.1838 | 3.7650 |
| (0.062, 0.417, 0.5) | 0.5565 | 0.6825 | 1.1224 | 2.3414 | 3.1837 | 3.7650 |
| (0.062, −0.417, 0.25) | 0.5565 | 0.6824 | 1.1224 | 2.3418 | 3.1838 | 3.7647 |
| (0.062, −0.417, −0.25) | 0.5565 | 0.6824 | 1.1224 | 2.3418 | 3.1838 | 3.7647 |
| (0.5, 0, 0) | 0.1713 | 0.3161 | 1.1159 | 2.4423 | 3.7220 | 4.0706 |
| (0.5, 0, 0.5) | 0.1713 | 0.3161 | 1.1159 | 2.4423 | 3.7220 | 4.0706 |
| (0, 0.167, 0) | 0.5286 | 0.6053 | 0.9949 | 2.1426 | 2.5913 | 3.4038 |
| (0, 0.167, 0.5) | 0.5286 | 0.6054 | 0.9949 | 2.1426 | 2.5913 | 3.4040 |
| (0, 0.167, 0.25) | 0.5286 | 0.6054 | 0.9949 | 2.1426 | 2.5913 | 3.4039 |
| (0, 0.167, −0.25) | 0.5286 | 0.6054 | 0.9949 | 2.1426 | 2.5913 | 3.4038 |
| (0.062, 0, 0) | 0.5830 | 0.6679 | 0.8062 | 2.1485 | 2.6386 | 3.2446 |
| (0.062, 0, 0.25) | 0.5830 | 0.6679 | 0.8062 | 2.1485 | 2.6386 | 3.2446 |
| (0.062, 0, 0.5) | 0.5830 | 0.6679 | 0.8062 | 2.1485 | 2.6386 | 3.2446 |
| (0.062, 0, −0.25) | 0.5830 | 0.6679 | 0.8062 | 2.1485 | 2.6386 | 3.2446 |
| (0.375, 0, 0) | 0.2441 | 0.3465 | 1.0940 | 2.4435 | 3.6310 | 4.1170 |
| (0.375, 0, 0.5) | 0.2441 | 0.3465 | 1.0940 | 2.4435 | 3.6310 | 4.1170 |
| (0, 0.25, 0) | 0.5207 | 0.6233 | 1.0901 | 2.2032 | 2.6935 | 3.6016 |
| (0, 0.25, 0.25) | 0.5207 | 0.6233 | 1.0901 | 2.2032 | 2.6935 | 3.6016 |
| (0, 0.25, 0.5) | 0.5207 | 0.6233 | 1.0901 | 2.2032 | 2.6935 | 3.6016 |
| (0, 0.25, −0.25) | 0.5207 | 0.6233 | 1.0901 | 2.2032 | 2.6935 | 3.6016 |
| (0.062, 0.083, 0) | 0.5888 | 0.6207 | 0.8626 | 2.1790 | 2.6238 | 3.2978 |
| (0.062, 0.083, 0.25) | 0.5888 | 0.6207 | 0.8626 | 2.1790 | 2.6238 | 3.2978 |
| (0.062, 0.083, 0.5) | 0.5888 | 0.6207 | 0.8626 | 2.1790 | 2.6238 | 3.2978 |
| (0.062, 0.083, −0.25) | 0.5888 | 0.6207 | 0.8626 | 2.1790 | 2.6238 | 3.2978 |
| (0.062, −0.083, 0) | 0.5872 | 0.6247 | 0.8625 | 2.1800 | 2.6230 | 3.2970 |
| (0.062, −0.083, 0.25) | 0.5872 | 0.6247 | 0.8625 | 2.1800 | 2.6230 | 3.2969 |
| (0.062, −0.083, 0.5) | 0.5872 | 0.6247 | 0.8625 | 2.1800 | 2.6230 | 3.2970 |
| (0.062, −0.083, −0.25) | 0.5872 | 0.6247 | 0.8625 | 2.1800 | 2.6230 | 3.2970 |
| (0.062, −0.25, 0) | 0.5540 | 0.6365 | 1.0334 | 2.2978 | 2.7418 | 3.6209 |
| (0.062, −0.25, 0.5) | 0.5540 | 0.6365 | 1.0334 | 2.2978 | 2.7418 | 3.6209 |
| (0.062, 0.25, 0.25) | 0.5565 | 0.6347 | 1.0333 | 2.2965 | 2.7422 | 3.6235 |
| (0.062, 0.25, −0.25) | 0.5565 | 0.6347 | 1.0333 | 2.2965 | 2.7422 | 3.6235 |
| (0.5, 0.167, 0) | 0.1727 | 0.3604 | 1.0169 | 2.4955 | 3.5776 | 4.0583 |
| (0.5, 0.167, 0.5) | 0.1727 | 0.3604 | 1.0169 | 2.4955 | 3.5776 | 4.0583 |
| (0.25, 0, 0) | 0.4261 | 0.4425 | 1.0103 | 2.4530 | 3.3040 | 3.9314 |
| (0.25, 0, 0.5) | 0.4261 | 0.4425 | 1.0103 | 2.4530 | 3.3040 | 3.9314 |
| (0.375, 0.167, 0) | 0.2823 | 0.3943 | 1.0056 | 2.4958 | 3.4933 | 4.0577 |
| (0.375, 0.167, 0.5) | 0.2823 | 0.3943 | 1.0056 | 2.4958 | 3.4933 | 4.0577 |
| (0.375, −0.167, 0) | 0.2872 | 0.3961 | 1.0048 | 2.4959 | 3.4932 | 4.0594 |
| (0.375, −0.167, 0.5) | 0.2872 | 0.3961 | 1.0048 | 2.4959 | 3.4932 | 4.0594 |
| (0.062, 0.167, 0) | 0.5584 | 0.6123 | 0.9532 | 2.2471 | 2.6305 | 3.4413 |
| (0.062, 0.167, 0.25) | 0.5584 | 0.6123 | 0.9532 | 2.2471 | 2.6305 | 3.4414 |
| (0.062, 0.167, 0.5) | 0.5584 | 0.6123 | 0.9532 | 2.2471 | 2.6305 | 3.4414 |
| (0.062, 0.167, −0.25) | 0.5584 | 0.6123 | 0.9532 | 2.2471 | 2.6305 | 3.4414 |
| (0.062, −0.167, 0) | 0.5559 | 0.6156 | 0.9533 | 2.2486 | 2.6296 | 3.4396 |
| (0.062, −0.167, 0.25) | 0.5559 | 0.6156 | 0.9533 | 2.2486 | 2.6296 | 3.4396 |
| (0.062, −0.167, 0.5) | 0.5559 | 0.6156 | 0.9533 | 2.2486 | 2.6296 | 3.4397 |
| (0.062, −0.167, −0.25) | 0.5559 | 0.6156 | 0.9533 | 2.2486 | 2.6296 | 3.4397 |
| (0.125, 0.5, 0) | 0.4887 | 0.7713 | 0.9859 | 2.4938 | 3.4375 | 3.7839 |
| (0.125, 0.5, 0.5) | 0.4887 | 0.7713 | 0.9859 | 2.4938 | 3.4375 | 3.7839 |
| (0.125, −0.333, 0) | 0.4854 | 0.7386 | 0.9671 | 2.4679 | 3.0911 | 3.7931 |
| (0.125, −0.333, 0.5) | 0.4854 | 0.7386 | 0.9671 | 2.4679 | 3.0911 | 3.7931 |
| (0.125, 0.333, 0) | 0.4867 | 0.7366 | 0.9668 | 2.4673 | 3.0898 | 3.7939 |
| (0.125, 0.333, 0.5) | 0.4867 | 0.7366 | 0.9668 | 2.4673 | 3.0898 | 3.7939 |
| (0.25, 0.167, 0) | 0.4519 | 0.5373 | 0.9456 | 2.5033 | 3.2263 | 3.9286 |
| (0.25, 0.167, 0.5) | 0.4519 | 0.5373 | 0.9456 | 2.5033 | 3.2263 | 3.9286 |
| (0.25, −0.167, 0) | 0.4534 | 0.5433 | 0.9448 | 2.5036 | 3.2269 | 3.9291 |
| (0.25, −0.167, 0.5) | 0.4534 | 0.5433 | 0.9448 | 2.5036 | 3.2269 | 3.9291 |
| (0.125, −0.167, 0) | 0.5336 | 0.6607 | 0.8995 | 2.4187 | 2.7748 | 3.5554 |
| (0.125, −0.167, 0.5) | 0.5336 | 0.6607 | 0.8995 | 2.4187 | 2.7748 | 3.5554 |
| (0.125, 0.167, 0) | 0.5355 | 0.6549 | 0.8994 | 2.4172 | 2.7753 | 3.5573 |
| (0.125, 0.167, 0.5) | 0.5355 | 0.6549 | 0.8994 | 2.4172 | 2.7753 | 3.5573 |
| (0.125, 0, 0) | 0.5474 | 0.6226 | 0.8646 | 2.3572 | 2.7412 | 3.4696 |
| (0.125, 0, 0.5) | 0.5474 | 0.6226 | 0.8646 | 2.3572 | 2.7412 | 3.4696 |
| (0.25, 0.333, 0) | 0.4107 | 0.6801 | 0.8522 | 2.5971 | 3.2333 | 3.8952 |
| (0.25, 0.333, 0.5) | 0.4107 | 0.6801 | 0.8522 | 2.5971 | 3.2333 | 3.8952 |
| (0.25, −0.333, 0) | 0.4129 | 0.6841 | 0.8511 | 2.5967 | 3.2353 | 3.8973 |
| (0.25, −0.333, 0.5) | 0.4129 | 0.6841 | 0.8511 | 2.5967 | 3.2353 | 3.8973 |
| (0.375, 0.333, 0) | 0.3571 | 0.4675 | 0.8365 | 2.6007 | 3.2297 | 3.8052 |
| (0.375, 0.333, 0.5) | 0.3571 | 0.4675 | 0.8365 | 2.6007 | 3.2297 | 3.8052 |
| (0.25, 0.5, 0) | 0.3672 | 0.7352 | 0.8360 | 2.6266 | 3.4757 | 3.6790 |
| (0.25, 0.5, 0.5) | 0.3672 | 0.7352 | 0.8360 | 2.6266 | 3.4757 | 3.6790 |
| (0.375, −0.333, 0) | 0.3623 | 0.4699 | 0.8348 | 2.6005 | 3.2294 | 3.8076 |
| (0.375, −0.333, 0.5) | 0.3623 | 0.4699 | 0.8348 | 2.6005 | 3.2294 | 3.8076 |
| (0.5, 0.333, 0) | 0.2785 | 0.4225 | 0.8317 | 2.5953 | 3.2433 | 3.7507 |
| (0.5, 0.333, 0.5) | 0.2785 | 0.4225 | 0.8317 | 2.5953 | 3.2433 | 3.7507 |
| (0.375, 0.5, 0) | 0.3519 | 0.5350 | 0.7652 | 2.6439 | 3.2023 | 3.5039 |
| (0.375, 0.5, 0.5) | 0.3519 | 0.5350 | 0.7652 | 2.6439 | 3.2023 | 3.5039 |
| (0.5, 0.5, 0) | 0.3683 | 0.4235 | 0.7043 | 2.6444 | 3.0793 | 3.4330 |
| (0.5, 0.5, 0.5) | 0.3683 | 0.4235 | 0.7043 | 2.6444 | 3.0793 | 3.4330 |

BoltzTraP2 returned 1.2087 eV for the valence band's top and 2.0346 eV for the conduction band's bottom. Their difference is a gap of 0.826 eV, against 0.802 eV in the run that relaxed the cell, which had rVV10 and other settings. A semilocal gap is too narrow, and a hybrid functional widens it by mixing in exact exchange. In separate runs in our DFT code, the dielectric-dependent hybrid of r²SCAN made this state's gap 1.646 eV wider than r²SCAN did, so for transport the two sides were moved that much further apart. That matters only for carriers that heat excites across it, and leaves the masses as they are.

A series can swing between its points, so 36 further k-points beside the edges were calculated and kept out of the fit:

| k | V1 calculated | V1 fitted | C1 calculated | C1 fitted |
| --- | --- | --- | --- | --- |
| (0.004, −0.012, −0.022) | 0.7955 | 0.7949 | 2.0358 | 2.0357 |
| (−0.02, −0.009, 0.056) | 0.7949 | 0.7950 | 2.0474 | 2.0474 |
| (−0.012, 0.032, −0.141) | 0.8118 | 0.8090 | 2.0445 | 2.0445 |
| (−0.051, 0.059, 0.114) | 0.8388 | 0.8371 | 2.1303 | 2.1306 |
| (0.004, −0.012, 0.478) | 0.7955 | 0.7949 | 2.0358 | 2.0357 |
| (−0.02, −0.009, −0.444) | 0.7949 | 0.7950 | 2.0474 | 2.0474 |
| (−0.012, 0.032, 0.359) | 0.8118 | 0.8090 | 2.0445 | 2.0445 |
| (−0.051, 0.059, −0.387) | 0.8388 | 0.8371 | 2.1303 | 2.1306 |
| (0.004, 0.155, −0.022) | 0.9793 | 0.9799 | 2.1319 | 2.1321 |
| (−0.02, 0.158, 0.056) | 0.9788 | 0.9793 | 2.1467 | 2.1472 |
| (−0.012, 0.199, −0.141) | 1.0320 | 1.0313 | 2.1746 | 2.1745 |
| (−0.051, 0.226, 0.114) | 1.0273 | 1.0271 | 2.2583 | 2.2585 |
| (0.004, 0.155, 0.478) | 0.9793 | 0.9799 | 2.1319 | 2.1321 |
| (−0.02, 0.158, −0.444) | 0.9788 | 0.9793 | 2.1467 | 2.1472 |
| (−0.012, 0.199, 0.359) | 1.0320 | 1.0313 | 2.1746 | 2.1745 |
| (−0.051, 0.226, −0.387) | 1.0273 | 1.0271 | 2.2583 | 2.2585 |
| (0.004, 0.322, −0.022) | 1.1494 | 1.1495 | 2.2319 | 2.2320 |
| (−0.02, 0.325, 0.056) | 1.1443 | 1.1446 | 2.2428 | 2.2427 |
| (−0.012, 0.365, −0.141) | 1.1725 | 1.1724 | 2.2485 | 2.2484 |
| (−0.051, 0.392, 0.114) | 1.1371 | 1.1375 | 2.3117 | 2.3114 |
| (0.004, 0.322, 0.478) | 1.1494 | 1.1495 | 2.2319 | 2.2320 |
| (−0.02, 0.325, −0.444) | 1.1443 | 1.1446 | 2.2428 | 2.2427 |
| (−0.012, 0.365, 0.359) | 1.1725 | 1.1724 | 2.2485 | 2.2484 |
| (−0.051, 0.392, −0.387) | 1.1371 | 1.1375 | 2.3117 | 2.3114 |
| (0.004, 0.488, −0.022) | 1.2083 | 1.2083 | 2.2663 | 2.2664 |
| (−0.02, 0.491, 0.056) | 1.2001 | 1.2003 | 2.2757 | 2.2758 |
| (−0.012, −0.468, −0.141) | 1.2037 | 1.2038 | 2.2685 | 2.2686 |
| (−0.051, −0.441, 0.114) | 1.1500 | 1.1502 | 2.3207 | 2.3210 |
| (0.004, 0.488, 0.478) | 1.2083 | 1.2083 | 2.2663 | 2.2664 |
| (−0.02, 0.491, −0.444) | 1.2001 | 1.2003 | 2.2757 | 2.2758 |
| (−0.012, −0.468, 0.359) | 1.2037 | 1.2038 | 2.2685 | 2.2686 |
| (−0.051, −0.441, −0.387) | 1.1500 | 1.1502 | 2.3207 | 2.3210 |
| (−0.496, −0.012, −0.022) | 1.1153 | 1.1153 | 2.4426 | 2.4426 |
| (0.48, −0.009, 0.056) | 1.1151 | 1.1150 | 2.4424 | 2.4428 |
| (0.488, 0.032, −0.141) | 1.1115 | 1.1113 | 2.4445 | 2.4447 |
| (0.449, 0.059, 0.114) | 1.0990 | 1.0983 | 2.4497 | 2.4509 |

Over all the bands, weighted by how near each level is to its edge, the root mean square miss is 0.4 meV. The series doesn't overshoot the calculated edges.

### Valleys and band edges

A valley is a minimum of a band's distance from the gap. Minima with a barrier of under 15 meV between them count as one valley, which is placed at a point of symmetry if it holds one, and its depth is that of its lowest point. These lie within 0.3 eV of their edge. Copies are those that symmetry makes, less any that are joined in that way, and more copies or bands hold more carriers at the same energy.

| Carriers | k | Depth (eV) | Copies | Bands |
| --- | --- | --- | --- | --- |
| holes | (0, 0.5, 0) | 0.000 | 1 | 1 |
| holes | (0.5, 0, 0) | 0.093 | 1 | 1 |
| electrons | (0, 0, 0.5) | 0.000 | 1 | 1 |

The highest valence band is 0.50 eV wide among the calculated points, and the lowest conduction band 0.61 eV.

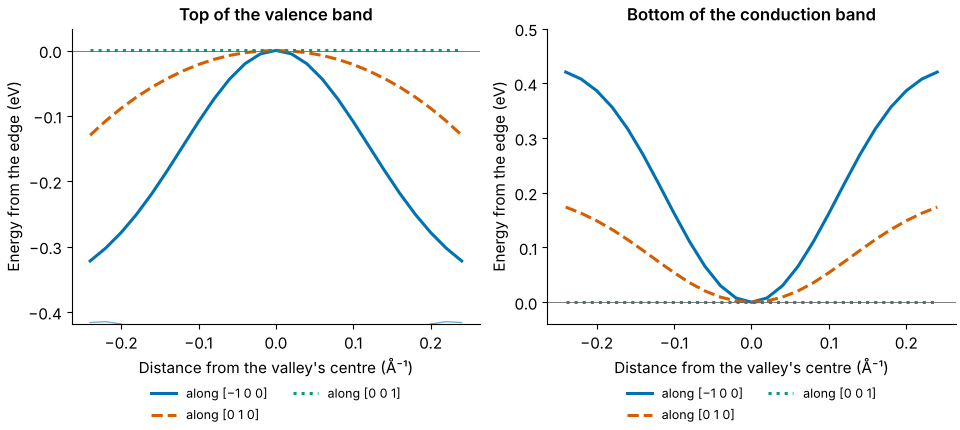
The interpolated bands of Rb3Cu2SeBr3 (S3) near each edge, in r²SCAN, along the three principal axes of that side's conductivity. Thick lines are the band at the edge, and thin ones any of the next three that come into view. The two panels have their own scales.

The band at the holes' edge, in eV from that edge, through k = (0, 0.5, 0):

| Distance (Å⁻¹) | Along [−1 0 0] | Along [0 1 0] | Along [0 0 1] |
| --- | --- | --- | --- |
| −0.24 | −0.3219 | −0.1295 | 0.0001 |
| −0.22 | −0.3023 | −0.1078 | 0.0001 |
| −0.20 | −0.2785 | −0.0884 | 0.0001 |
| −0.18 | −0.2505 | −0.0711 | 0.0001 |
| −0.16 | −0.2184 | −0.0559 | 0.0001 |
| −0.14 | −0.1831 | −0.0426 | 0.0001 |
| −0.12 | −0.1459 | −0.0311 | 0.0001 |
| −0.10 | −0.1089 | −0.0214 | 0.0001 |
| −0.08 | −0.0741 | −0.0135 | 0.0001 |
| −0.06 | −0.0438 | −0.0075 | 0.0001 |
| −0.04 | −0.0202 | −0.0033 | 0.0001 |
| −0.02 | −0.0051 | −0.0008 | 0.0001 |
| 0.00 | 0.0001 | 0.0001 | 0.0001 |
| 0.02 | −0.0051 | −0.0008 | 0.0001 |
| 0.04 | −0.0202 | −0.0033 | 0.0001 |
| 0.06 | −0.0438 | −0.0075 | 0.0001 |
| 0.08 | −0.0741 | −0.0135 | 0.0001 |
| 0.10 | −0.1089 | −0.0214 | 0.0001 |
| 0.12 | −0.1459 | −0.0311 | 0.0001 |
| 0.14 | −0.1831 | −0.0426 | 0.0001 |
| 0.16 | −0.2184 | −0.0559 | 0.0001 |
| 0.18 | −0.2505 | −0.0711 | 0.0001 |
| 0.20 | −0.2785 | −0.0884 | 0.0001 |
| 0.22 | −0.3023 | −0.1078 | 0.0001 |
| 0.24 | −0.3219 | −0.1295 | 0.0001 |

Its rise is its mean move away from the gap at ±0.04 Å⁻¹, and a parabola has m/mₑ = 3.81 eV Å² × k² over that rise. These masses are the fitted series' at this one point, and the next section's average over all the warm carriers.

| Along | Rise (meV) | Mass (mₑ) |
| --- | --- | --- |
| [−1 0 0] | 20.30 | 0.30 |
| [0 1 0] | 3.40 | 1.8 |
| [0 0 1] | 0.00 | flat |

The band at the electrons' edge, in eV from that edge, through k = (0, 0, 0.5):

| Distance (Å⁻¹) | Along [−1 0 0] | Along [0 1 0] | Along [0 0 1] |
| --- | --- | --- | --- |
| −0.24 | 0.4207 | 0.1739 | 0.0000 |
| −0.22 | 0.4078 | 0.1626 | 0.0000 |
| −0.20 | 0.3866 | 0.1489 | 0.0000 |
| −0.18 | 0.3564 | 0.1328 | 0.0000 |
| −0.16 | 0.3169 | 0.1144 | 0.0000 |
| −0.14 | 0.2695 | 0.0945 | 0.0000 |
| −0.12 | 0.2168 | 0.0740 | 0.0000 |
| −0.10 | 0.1625 | 0.0540 | 0.0000 |
| −0.08 | 0.1107 | 0.0357 | 0.0000 |
| −0.06 | 0.0653 | 0.0205 | 0.0000 |
| −0.04 | 0.0301 | 0.0093 | 0.0000 |
| −0.02 | 0.0077 | 0.0023 | 0.0000 |
| 0.00 | 0.0000 | 0.0000 | 0.0000 |
| 0.02 | 0.0077 | 0.0023 | 0.0000 |
| 0.04 | 0.0301 | 0.0093 | 0.0000 |
| 0.06 | 0.0653 | 0.0205 | 0.0000 |
| 0.08 | 0.1107 | 0.0357 | 0.0000 |
| 0.10 | 0.1625 | 0.0540 | 0.0000 |
| 0.12 | 0.2168 | 0.0740 | 0.0000 |
| 0.14 | 0.2695 | 0.0945 | 0.0000 |
| 0.16 | 0.3169 | 0.1144 | 0.0000 |
| 0.18 | 0.3564 | 0.1328 | 0.0000 |
| 0.20 | 0.3866 | 0.1489 | 0.0000 |
| 0.22 | 0.4078 | 0.1626 | 0.0000 |
| 0.24 | 0.4207 | 0.1739 | 0.0000 |

Its rises and masses are found in the same way.

| Along | Rise (meV) | Mass (mₑ) |
| --- | --- | --- |
| [−1 0 0] | 30.10 | 0.20 |
| [0 1 0] | 9.30 | 0.66 |
| [0 0 1] | 0.00 | flat |

### Effective masses

The mass that counts for conduction averages over every valley and band that the carriers occupy. With one time τ between collisions, σ = ne²τ/m, so the calculated σ/τ and n give the tensor 1/m without any knowledge of τ.

For holes at 300 K, BoltzTraP2 returned these densities and conductivities, with σ/τ in 10¹⁶ S/(m s):

| Fermi level into the band (eV) | Holes per cm³ | xx | xy | xz | yy | yz | zz |
| --- | --- | --- | --- | --- | --- | --- | --- |
| −0.200 | 1.07×10¹⁶ | 0.0821 | 0.0000 | 0.0000 | 0.0178 | 0.0000 | 0.0000 |
| −0.180 | 2.31×10¹⁶ | 0.1780 | 0.0000 | 0.0000 | 0.0386 | 0.0000 | 0.0000 |
| −0.160 | 5.01×10¹⁶ | 0.3855 | 0.0001 | 0.0000 | 0.0836 | 0.0001 | 0.0000 |
| −0.140 | 1.09×10¹⁷ | 0.8346 | 0.0001 | 0.0001 | 0.1811 | 0.0002 | 0.0000 |
| −0.120 | 2.35×10¹⁷ | 1.8042 | 0.0003 | 0.0002 | 0.3917 | 0.0004 | 0.0000 |
| −0.100 | 5.06×10¹⁷ | 3.8877 | 0.0005 | 0.0004 | 0.8450 | 0.0008 | 0.0000 |
| −0.080 | 1.08×10¹⁸ | 8.3212 | 0.0011 | 0.0009 | 1.8130 | 0.0018 | 0.0000 |
| −0.060 | 2.30×10¹⁸ | 17.5645 | 0.0023 | 0.0018 | 3.8461 | 0.0038 | 0.0000 |
| −0.040 | 4.75×10¹⁸ | 36.0694 | 0.0045 | 0.0037 | 7.9800 | 0.0079 | 0.0000 |
| −0.020 | 9.43×10¹⁸ | 70.4789 | 0.0079 | 0.0072 | 15.9158 | 0.0158 | 0.0000 |
| 0.000 | 1.75×10¹⁹ | 127.4290 | 0.0117 | 0.0130 | 29.8947 | 0.0296 | 0.0001 |
| +0.020 | 3.00×10¹⁹ | 208.5980 | 0.0152 | 0.0213 | 52.2345 | 0.0517 | 0.0001 |
| +0.040 | 4.77×10¹⁹ | 308.1730 | 0.0193 | 0.0315 | 85.4228 | 0.0845 | 0.0002 |
| +0.060 | 7.15×10¹⁹ | 416.8290 | 0.0279 | 0.0427 | 133.2800 | 0.1319 | 0.0002 |

Between those rows, the 1.0×10¹⁷ holes per cm³ of a net doping of 10¹⁷ have this σ/τ, in the same unit:

```
    0.7691     0.0001     0.0001
    0.0001     0.1669     0.0002
    0.0001     0.0002     0.0000
```

Dividing by ne²/mₑ = 0.2818, also in that unit, gives 1/m in 1/mₑ:

```
    2.729     0.000     0.000
    0.000     0.592     0.001
    0.000     0.001     0.000
```

Its principal masses are 0.37 along [1 0 0], 1.7 along [0 1 0] and over 30 along [0 0 1]. The conductivity mass of grains side by side is their harmonic mean, 0.903 mₑ. The Fermi level lies 0.142 eV from the edge, inside the gap, where one parabolic band of free electrons would hold 1.03×10¹⁷ per cm³. The density-of-states mass is therefore (1.00×10¹⁷/1.03×10¹⁷)^(2/3) = 0.983 mₑ.

With four different tenths of the k-points left out of the fit, though never the two at the edges, the conductivity mass is 0.9086, 0.9031, 0.9038 and 0.9023. Its largest change, 0.0055 mₑ, is taken as the error from the sampling.

For electrons at 300 K, BoltzTraP2 returned these densities and conductivities, with σ/τ in 10¹⁶ S/(m s):

| Fermi level into the band (eV) | Electrons per cm³ | xx | xy | xz | yy | yz | zz |
| --- | --- | --- | --- | --- | --- | --- | --- |
| −0.182 | 1.01×10¹⁶ | 0.1326 | −0.0004 | 0.0000 | 0.0375 | 0.0000 | 0.0000 |
| −0.162 | 2.18×10¹⁶ | 0.2874 | −0.0008 | 0.0000 | 0.0812 | 0.0001 | 0.0000 |
| −0.142 | 4.73×10¹⁶ | 0.6222 | −0.0018 | 0.0001 | 0.1758 | 0.0002 | 0.0000 |
| −0.122 | 1.02×10¹⁷ | 1.3454 | −0.0038 | 0.0001 | 0.3800 | 0.0004 | 0.0000 |
| −0.102 | 2.20×10¹⁷ | 2.9010 | −0.0083 | 0.0003 | 0.8192 | 0.0008 | 0.0000 |
| −0.082 | 4.73×10¹⁷ | 6.2181 | −0.0177 | 0.0006 | 1.7549 | 0.0017 | 0.0000 |
| −0.062 | 1.00×10¹⁸ | 13.1637 | −0.0372 | 0.0013 | 3.7103 | 0.0037 | 0.0000 |
| −0.042 | 2.07×10¹⁸ | 27.1881 | −0.0758 | 0.0027 | 7.6425 | 0.0076 | 0.0000 |
| −0.022 | 4.11×10¹⁸ | 53.6807 | −0.1461 | 0.0053 | 15.0082 | 0.0148 | 0.0000 |
| −0.002 | 7.60×10¹⁸ | 98.6779 | −0.2589 | 0.0098 | 27.3105 | 0.0270 | 0.0000 |
| +0.018 | 1.29×10¹⁹ | 165.2420 | −0.4154 | 0.0165 | 44.9404 | 0.0444 | 0.0000 |
| +0.038 | 1.99×10¹⁹ | 250.8730 | −0.6098 | 0.0251 | 66.3705 | 0.0656 | 0.0001 |
| +0.058 | 2.84×10¹⁹ | 349.6250 | −0.8411 | 0.0349 | 88.8465 | 0.0878 | 0.0001 |
| +0.078 | 3.81×10¹⁹ | 456.1000 | −1.0878 | 0.0456 | 109.6750 | 0.1084 | 0.0001 |
| +0.098 | 4.90×10¹⁹ | 567.5310 | −1.2753 | 0.0568 | 126.8780 | 0.1254 | 0.0002 |
| +0.118 | 6.13×10¹⁹ | 683.9080 | −1.3900 | 0.0686 | 139.2530 | 0.1377 | 0.0002 |

Between those rows, the 1.0×10¹⁷ electrons per cm³ of a net doping of 10¹⁷ have this σ/τ, in the same unit:

```
    1.3164    -0.0038     0.0001
   -0.0038     0.3719     0.0004
    0.0001     0.0004     0.0000
```

Dividing by ne²/mₑ = 0.2818, also in that unit, gives 1/m in 1/mₑ:

```
    4.671    -0.013     0.000
   -0.013     1.320     0.001
    0.000     0.001     0.000
```

Its principal masses are 0.21 along [1 0 0], 0.76 along [0 1 0] and over 30 along [0 0 1]. The conductivity mass of grains side by side is their harmonic mean, 0.501 mₑ. The Fermi level lies 0.122 eV from the edge, inside the gap, where one parabolic band of free electrons would hold 2.19×10¹⁷ per cm³. The density-of-states mass is therefore (1.00×10¹⁷/2.19×10¹⁷)^(2/3) = 0.592 mₑ.

With four different tenths of the k-points left out of the fit, though never the two at the edges, the conductivity mass is 0.5007, 0.5006, 0.5009 and 0.5007. Its largest change, 1.9×10⁻⁴ mₑ, is taken as the error from the sampling. BoltzTraP2's four fits and sums, for both carriers, took 9 s on 4 CPUs (AMD EPYC).

Hotter carriers reach further from the edge, where a band is no longer a parabola and other valleys begin:

| Carriers | T (K) | Lightest | Middle | Heaviest | Conductivity mass | Density-of-states mass |
| --- | --- | --- | --- | --- | --- | --- |
| holes | 300 | 0.366 | 1.69 | over 30 | 0.903 | 0.983 |
| holes | 600 | 0.574 | 1.56 | over 30 | 1.26 | 0.979 |
| holes | 900 | 0.865 | 1.72 | over 30 | 1.73 | 1.03 |
| electrons | 300 | 0.214 | 0.758 | over 30 | 0.501 | 0.592 |
| electrons | 600 | 0.244 | 1.04 | over 30 | 0.592 | 0.513 |
| electrons | 900 | 0.301 | 1.53 | over 30 | 0.755 | 0.512 |

### The undoped crystal

A band holds carriers as N = 2(m kT/2πħ²)^(3/2) levels at its edge would, with m the density-of-states mass above. Heat then excites nᵢ = √(N_c N_v) exp(−E_g/2kT) of each kind. The gap is 0.826 + 1.646 = 2.472 eV, with the correction from the dielectric-dependent hybrid of r²SCAN, and is kept at its value for atoms at rest. Hybrids differ in how much exact exchange they mix in, and so in the gap. In the calculation of this polymorph's optics, HSE06 widens it by 1.494 − 0.802 = 0.692 eV. That would multiply nᵢ at 300 K by exp((1.646 − 0.692) eV/2kT), which is about 1.0×10⁸, and shows how uncertain nᵢ is.

| T (K) | N_c (per cm³) | N_v (per cm³) | E_g/2kT | nᵢ (per cm³) | Fermi level above the valence top (eV) |
| --- | --- | --- | --- | --- | --- |
| 300 | 1.14×10¹⁹ | 2.44×10¹⁹ | 47.81 | 0.0289 | 1.246 |
| 600 | 2.60×10¹⁹ | 6.87×10¹⁹ | 23.90 | 1.76×10⁹ | 1.261 |
| 900 | 4.77×10¹⁹ | 1.37×10²⁰ | 15.94 | 9.69×10¹² | 1.277 |

### The Hall effect

With one kind of carrier alone, a Hall measurement gives n/r in place of the carriers' density n. With one time between collisions, the factor r is 1 for a single parabolic band, and departs from it where bands are warped or where light and heavy carriers conduct together. The sums were taken on a mesh of 105×75×15. For each carrier, S is the sum of v²(−∂f/∂E) along an axis, in 1/mₑ, and A is that of the slopes times the band's curvature in the plane of two axes, in 1/mₑ². For a field along axis 3, r₃ = A₁₂/(S₁S₂), and likewise for the others. None is given where the carriers would have to move along an axis with a mass over 3, since they would hop. A time that changes with energy would raise r. The fit and these sums took 2 s on 16 CPUs (AMD EPYC).

For holes, axes 1, 2 and 3 lie along [−1 0 0], [0 −1 0] and [0 0 1].

| T (K) | Per cm³ | S₁ | S₂ | S₃ | A₂₃ | A₁₃ | A₁₂ | r₃ |
| --- | --- | --- | --- | --- | --- | --- | --- | --- |
| 300 | 10¹⁷ | 2.736 | 0.5938 | 5.397×10⁻⁷ | 2.825×10⁻⁷ | −5.257×10⁻⁷ | 1.541 | 0.95 |
| 300 | 10¹⁹ | 2.652 | 0.6004 | 5.694×10⁻⁷ | 3.149×10⁻⁷ | −4.975×10⁻⁷ | 1.496 | 0.94 |
| 300 | 10²⁰ | 1.834 | 0.6884 | 4.528×10⁻⁷ | 3.346×10⁻⁷ | 3.495×10⁻⁷ | 1.059 | 0.84 |
| 600 | 10¹⁷ | 1.743 | 0.6431 | 4.096×10⁻⁷ | 2.099×10⁻⁷ | −1.127×10⁻⁷ | 0.9931 | 0.89 |
| 600 | 10¹⁹ | 1.692 | 0.6455 | 4.026×10⁻⁷ | 2.057×10⁻⁷ | −9.206×10⁻⁸ | 0.9655 | 0.88 |
| 600 | 10²⁰ | 1.321 | 0.6572 | 3.268×10⁻⁷ | 1.419×10⁻⁷ | 8.232×10⁻⁹ | 0.7583 | 0.87 |
| 900 | 10¹⁷ | 1.157 | 0.5824 | 3.833×10⁻⁷ | 9.590×10⁻⁸ | −1.846×10⁻⁸ | 0.6511 | 0.97 |
| 900 | 10¹⁹ | 1.133 | 0.5812 | 3.810×10⁻⁷ | 9.171×10⁻⁸ | −1.393×10⁻⁸ | 0.6376 | 0.97 |
| 900 | 10²⁰ | 0.9516 | 0.5659 | 3.658×10⁻⁷ | 5.440×10⁻⁸ | 7.798×10⁻⁹ | 0.5320 | 0.99 |

For electrons, axes 1, 2 and 3 lie along [−1 0 0], [0 1 0] and [0 0 1].

| T (K) | Per cm³ | S₁ | S₂ | S₃ | A₂₃ | A₁₃ | A₁₂ | r₃ |
| --- | --- | --- | --- | --- | --- | --- | --- | --- |
| 300 | 10¹⁷ | 4.684 | 1.322 | 2.733×10⁻⁸ | −1.063×10⁻⁸ | 4.167×10⁻⁹ | 6.219 | 1.00 |
| 300 | 10¹⁹ | 4.587 | 1.260 | 4.026×10⁻⁸ | −2.029×10⁻⁸ | 9.295×10⁻⁹ | 5.800 | 1.00 |
| 300 | 10²⁰ | 3.557 | 0.5215 | 1.129×10⁻⁶ | −6.459×10⁻⁷ | 5.873×10⁻⁷ | 1.765 | 0.95 |
| 600 | 10¹⁷ | 4.106 | 0.9637 | 3.997×10⁻⁷ | −1.576×10⁻⁷ | −4.532×10⁻⁸ | 4.185 | 1.06 |
| 600 | 10¹⁹ | 4.007 | 0.9030 | 4.661×10⁻⁷ | −1.835×10⁻⁷ | −5.478×10⁻⁸ | 3.844 | 1.06 |
| 600 | 10²⁰ | 3.144 | 0.4360 | 1.211×10⁻⁶ | −3.682×10⁻⁷ | −3.999×10⁻⁷ | 1.465 | 1.07 |
| 900 | 10¹⁷ | 3.322 | 0.6518 | 7.316×10⁻⁷ | −1.915×10⁻⁷ | −1.792×10⁻⁷ | 2.583 | 1.19 |
| 900 | 10¹⁹ | 3.236 | 0.6136 | 7.752×10⁻⁷ | −1.994×10⁻⁷ | −1.949×10⁻⁷ | 2.383 | 1.20 |
| 900 | 10²⁰ | 2.542 | 0.3588 | 1.057×10⁻⁶ | −2.011×10⁻⁷ | −3.500×10⁻⁷ | 1.113 | 1.22 |

### Limits

A mass's error bar is its largest change when a tenth of the k-points is left out of the fit. That covers the sampling alone, and not the functional or the model. Along [0 0 1] the holes' mass is over 3, so their motion that way would be by hopping, and band transport's values along it aren't to be believed. Along [0 0 1] the electrons' mass is over 3, so their motion that way would be by hopping, and band transport's values along it aren't to be believed. Spin–orbit coupling is left out of S3, though heavy elements make up much of a band edge in the run that relaxed the cell, so that side's mass is uncertain. No Boltzmann mobility is given. It would need the static permittivity and the elastic constants of this cell from DFT. Whether the crystal can be doped is a question for its defects.
